# Simulated properties of Ta5Sb4As5Se8N18, polymorph S3

The nominal charges in Ta5Sb4As5Se8N18 are Ta +5, Sb +5, As +5, Se -2 and N -3. A structure search gave the polymorphs and their orderings their names. “The learned potential” is the interatomic potential of that search. PET-MAD and PET-OMat are open learned potentials, and are named wherever they're used. Our DFT code, like VASP, is a plane-wave DFT code. These logs supplement a report on the compound, whose other calculations supply the inputs that aren't derived here.

S3, an ordered state, as partly relaxed in r²SCAN+rVV10 with no U, in fractional coordinates:
P1; a 3.576, b 11.627, c 21.493, α 82.4, β 86.8, γ 81.2
Ta 0.793 0.050 0.808
Ta 0.128 0.372 0.821
Ta 0.557 0.567 0.743
Ta 0.957 0.700 0.843
Ta 0.406 0.866 0.747
Sb 0.704 0.988 0.161
Sb 0.561 0.379 0.019
Sb 0.024 0.328 0.210
Sb 0.436 0.592 0.083
As 0.975 0.788 0.660
As 0.226 0.053 0.002
As 0.778 0.918 0.046
As 0.298 0.978 0.899
As 0.925 0.553 0.171
Se 0.088 0.570 0.648
Se 0.267 0.835 0.201
Se 0.035 0.493 0.924
Se 0.852 0.014 0.687
Se 0.680 0.221 0.889
Se 0.394 0.767 0.929
Se 0.236 0.199 0.754
Se 0.094 0.254 0.102
N 0.563 0.979 0.360
N 0.672 0.311 0.614
N 0.966 0.480 0.473
N 0.472 0.701 0.798
N 0.761 0.687 0.339
N 0.673 0.042 0.324
N 0.628 0.401 0.778
N 0.959 0.821 0.486
N 0.048 0.554 0.790
N 0.154 0.765 0.458
N 0.220 0.072 0.493
N 0.450 0.331 0.365
N 0.603 0.283 0.406
N 0.336 0.040 0.539
N 0.737 0.596 0.333
N 0.761 0.535 0.500
N 0.566 0.286 0.572
N 0.884 0.870 0.807
Ta has 5 to 7 Se/N at 1.96–2.78 Å; Sb has 1 to 6 Se at 2.57–4.25 Å (uncounted ones from 3.51, among them N); As has 0 to 2 Se at 2.43–2.73 Å; N–N contacts of 1.10 Å; As–As contacts of 2.46–2.48 Å.
By those neighbours, the Ta polyhedra share corners and edges with one another and form sheets; the Sb polyhedra share corners, edges and faces with one another and form chains; no two As share an anion. All the bonds between cations and anions together form isolated groups and sheets.

A calculation below may use another cell or other axes, or relax the structure again.

## Charges and bonding of Ta5Sb4As5Se8N18 in polymorph S3

It is one ordered structure, in space group P1.

Bader's analysis divides space at the surfaces across which the electron density has no gradient, so that each nucleus has a basin. The basins were found in the density of all electrons, rebuilt from the projector-augmented waves, with the weights of Yu and Trinkle in critic2. The smooth valence density was then added up in them, since a grid can't resolve the cusps at the nuclei.

The cell has 40 atoms, and these vectors in Å, which fix the axes x, y and z and all fractional coordinates: a₁ = (3.5757, -0.0004, 0.0004); a₂ = (-1.7878, 11.4896, 0.0023); a₃ = (-1.2081, -2.7072, 21.2873). The density is that of r²SCAN+rVV10 in VASP at 600 eV, on a 9×3×2 mesh of k-points, and is tabulated on a grid of 54×180×320 points.

```
       N       E                     dE             d eps       ncg     rms          rms(c)
DAV:   1    -0.716053040339E+03   -0.71605E+03   -0.13104E+01 20848   0.222E+01    0.776E+01
DAV:   2    -0.715616772405E+03    0.43627E+00   -0.19218E+00 21752   0.133E+01    0.532E+01
DAV:   3    -0.716578943562E+03   -0.96217E+00   -0.33191E+00 21520   0.168E+01    0.876E+00
DAV:   4    -0.715538696315E+03    0.10402E+01   -0.11340E+00 21624   0.111E+01    0.972E-01
DAV:   5    -0.715603304038E+03   -0.64608E-01   -0.36942E-01 22264   0.261E+00    0.171E+00
DAV:   6    -0.715605595488E+03   -0.22915E-02   -0.77016E-02 22224   0.125E+00    0.122E+00
DAV:   7    -0.715604162784E+03    0.14327E-02   -0.16006E-02 22352   0.844E-01    0.626E-01
DAV:   8    -0.715604397936E+03   -0.23515E-03   -0.91876E-03 21440   0.548E-01    0.108E-01
DAV:   9    -0.715604577185E+03   -0.17925E-03   -0.21805E-03 20864   0.219E-01    0.541E-02
DAV:  10    -0.715604640566E+03   -0.63381E-04   -0.73822E-04 18096   0.113E-01    0.427E-02
DAV:  11    -0.715604652868E+03   -0.12302E-04   -0.23011E-04 13400   0.765E-02    0.155E-02
DAV:  12    -0.715604660450E+03   -0.75822E-05   -0.86224E-05 10920   0.611E-02
   1 F= -.71560466E+03 E0= -.71559741E+03  d E =-.144966E-01
```

This is critic2's table, with the atoms in order of atomic number. Volumes are in bohr³, each of 0.14818 Å³. The last column has the valence electrons in each basin, and the columns cp, ncp and mult, which label the sites, aren't used. Nor are Pop and Lap, the sums of the whole density and its Laplacian, which the cusps spoil.

```
* Integrated atomic properties
# Integrable properties 1 to 4
# Id   cp   ncp   Name  Z   mult     Volume            Pop             Lap          electrons
  1    1    1      N    7   --   1.40777173E+02  6.95781932E+00 -2.44882721E-01  4.96751587E+00
  2    2    2      N    7   --   1.19554373E+02  7.03058316E+00  7.51610853E-02  5.02572981E+00
  3    3    3      N    7   --   1.31169155E+02  6.97579099E+00 -3.94456478E-01  4.98939182E+00
  4    4    4      N    7   --   7.20418141E+01  8.58736624E+00 -5.75115222E-01  6.56168791E+00
  5    5    5      N    7   --   1.34458536E+02  6.96525609E+00  1.70722018E-02  4.98528826E+00
  6    6    6      N    7   --   1.44241829E+02  7.02165321E+00  1.76195851E-01  5.05059670E+00
  7    7    7      N    7   --   9.15592507E+01  8.43767718E+00 -5.16263499E-01  6.42092017E+00
  8    8    8      N    7   --   1.32591927E+02  6.96485175E+00  1.75345095E-01  4.96636033E+00
  9    9    9      N    7   --   7.21952624E+01  8.51138413E+00 -2.64176078E-01  6.51875133E+00
  10   10   10     N    7   --   1.31945225E+02  7.01438647E+00  7.02623766E-02  5.04210927E+00
  11   11   11     N    7   --   1.39278779E+02  7.01361660E+00  1.41682900E-01  5.00073477E+00
  12   12   12     N    7   --   1.36617879E+02  7.01058381E+00 -2.43291910E-01  5.01454876E+00
  13   13   13     N    7   --   1.38583693E+02  7.03072037E+00  3.07001986E-01  4.99770092E+00
  14   14   14     N    7   --   1.28165265E+02  6.99530173E+00 -2.08597693E-01  5.01020479E+00
  15   15   15     N    7   --   1.42073973E+02  7.02322782E+00  1.12494761E-01  5.03211310E+00
  16   16   16     N    7   --   1.24685445E+02  7.03177818E+00  1.23827956E-02  5.02085745E+00
  17   17   17     N    7   --   1.35288393E+02  7.00984871E+00 -9.27739911E-02  4.99763354E+00
  18   18   18     N    7   --   7.50587028E+01  8.56059474E+00 -7.29206636E-01  6.54690551E+00
  19   19   19     As   33  --   1.99050357E+02  3.40080679E+01  3.17586550E-01  1.52841260E+01
  20   20   20     As   33  --   1.55373925E+02  3.15459201E+01 -8.23406799E-01  1.49148525E+01
  21   21   21     As   33  --   1.76835683E+02  3.19980572E+01 -9.93973029E-02  1.51153077E+01
  22   22   22     As   33  --   1.36944268E+02  3.86623009E+01 -6.52346137E-01  1.51808470E+01
  23   23   23     As   33  --   2.05040438E+02  3.20123142E+01 -2.07610067E+00  1.53628521E+01
  24   24   24     Se   34  --   2.32971894E+02  3.32020329E+01 -2.85100775E-01  6.72645560E+00
  25   25   25     Se   34  --   2.43693038E+02  3.30333213E+01  1.92608530E+00  6.58246612E+00
  26   26   26     Se   34  --   1.89095161E+02  3.33194269E+01 -6.79859029E-01  6.84868854E+00
  27   27   27     Se   34  --   1.91231870E+02  3.34722743E+01  4.03465769E-02  6.71406701E+00
  28   28   28     Se   34  --   1.77137294E+02  3.34319578E+01 -7.83442944E-02  6.84321935E+00
  29   29   29     Se   34  --   1.84259942E+02  3.35230901E+01  2.67622799E-01  6.62272205E+00
  30   30   30     Se   34  --   1.79045047E+02  3.32416832E+01 -1.09402019E+00  6.72660706E+00
  31   31   31     Se   34  --   1.87816755E+02  3.33875859E+01  5.66414083E-01  6.63271269E+00
  32   32   32     Sb   51  --   1.97589950E+02  4.83392467E+01 -1.65531779E+00  1.42682978E+01
  33   33   33     Sb   51  --   1.69248775E+02  4.98159370E+01  3.57653070E-01  1.42982725E+01
  34   34   34     Sb   51  --   2.61744421E+02  6.87064121E+01  1.66555569E+00  1.45533709E+01
  35   35   35     Sb   51  --   2.10344871E+02  4.84239131E+01 -2.43772062E-02  1.46527174E+01
  36   36   36     Ta   73  --   9.16849601E+01  6.67553679E+01  9.36862417E-01  1.13416318E+01
  37   37   37     Ta   73  --   8.03829648E+01  9.10840427E+01  1.02343776E+00  1.07407704E+01
  38   38   38     Ta   73  --   7.71847110E+01  6.79091499E+01  3.71462751E-01  1.06296461E+01
  39   39   39     Ta   73  --   7.52034922E+01  6.62924139E+01  1.33013979E+00  1.06363388E+01
  40   40   40     Ta   73  --   8.97271365E+01  7.34940249E+01  8.46268581E-01  1.11749839E+01
------------------------------------------------------------------------------------------------
  Sum                            5.90189362E+03  1.14780098E+03 -3.65623087E-11  3.38000004E+02
```

critic2 took 10.4 s, reading the grids included, with 16 threads (AMD EPYC).

The basins hold 338.000 of the cell's 338 valence electrons, and fill 874.57 of its 874.57 Å³. An atom's charge is the valence count that the calculation gives it, less the electrons N in its basin. Its radius is that of a sphere of the basin's volume.

| Site | Atoms | Fractional position | Valence | N | Charge (e) | Volume (Å³) | Radius (Å) |
| --- | --- | --- | --- | --- | --- | --- | --- |
| Ta1 | 1 | 0.156 0.950 0.808 | 13 | 11.342 | +1.658 | 13.59 | 1.48 |
| Ta2 | 1 | 0.500 0.628 0.821 | 13 | 10.741 | +2.259 | 11.91 | 1.42 |
| Ta3 | 1 | 0.876 0.433 0.743 | 13 | 10.630 | +2.370 | 11.44 | 1.40 |
| Ta4 | 1 | 0.343 0.300 0.843 | 13 | 10.636 | +2.364 | 11.14 | 1.39 |
| Ta5 | 1 | 0.728 0.134 0.747 | 13 | 11.175 | +1.825 | 13.30 | 1.47 |
| Sb1 | 1 | 0.308 0.012 0.161 | 15 | 14.268 | +0.732 | 29.28 | 1.91 |
| Sb2 | 1 | 0.061 0.621 0.019 | 15 | 14.298 | +0.702 | 25.08 | 1.82 |
| Sb3 | 1 | 0.648 0.672 0.210 | 15 | 14.553 | +0.447 | 38.79 | 2.10 |
| Sb4 | 1 | 0.973 0.408 0.083 | 15 | 14.653 | +0.347 | 31.17 | 1.95 |
| As1 | 1 | 0.237 0.212 0.660 | 15 | 15.284 | -0.284 | 29.50 | 1.92 |
| As2 | 1 | 0.721 0.947 0.002 | 15 | 14.915 | +0.085 | 23.02 | 1.76 |
| As3 | 1 | 0.304 0.082 0.046 | 15 | 15.115 | -0.115 | 26.20 | 1.84 |
| As4 | 1 | 0.724 0.022 0.899 | 15 | 15.181 | -0.181 | 20.29 | 1.69 |
| As5 | 1 | 0.522 0.447 0.171 | 15 | 15.363 | -0.363 | 30.38 | 1.94 |
| Se1 | 1 | 0.342 0.430 0.648 | 6 | 6.726 | -0.726 | 34.52 | 2.02 |
| Se2 | 1 | 0.898 0.165 0.201 | 6 | 6.582 | -0.582 | 36.11 | 2.05 |
| Se3 | 1 | 0.472 0.507 0.924 | 6 | 6.849 | -0.849 | 28.02 | 1.88 |
| Se4 | 1 | 0.134 0.986 0.687 | 6 | 6.714 | -0.714 | 28.34 | 1.89 |
| Se5 | 1 | 0.099 0.779 0.889 | 6 | 6.843 | -0.843 | 26.25 | 1.84 |
| Se6 | 1 | 0.839 0.233 0.929 | 6 | 6.623 | -0.623 | 27.30 | 1.87 |
| Se7 | 1 | 0.565 0.801 0.754 | 6 | 6.727 | -0.727 | 26.53 | 1.85 |
| Se8 | 1 | 0.651 0.746 0.102 | 6 | 6.633 | -0.633 | 27.83 | 1.88 |
| N1 | 1 | 0.458 0.021 0.360 | 5 | 4.968 | +0.032 | 20.86 | 1.71 |
| N2 | 1 | 0.016 0.689 0.614 | 5 | 5.026 | -0.026 | 17.72 | 1.62 |
| N3 | 1 | 0.553 0.520 0.473 | 5 | 4.989 | +0.011 | 19.44 | 1.67 |
| N4 | 1 | 0.828 0.299 0.798 | 5 | 6.562 | -1.562 | 10.68 | 1.37 |
| N5 | 1 | 0.552 0.313 0.339 | 5 | 4.985 | +0.015 | 19.92 | 1.68 |
| N6 | 1 | 0.285 0.958 0.324 | 5 | 5.051 | -0.051 | 21.37 | 1.72 |
| N7 | 1 | 0.971 0.599 0.778 | 5 | 6.421 | -1.421 | 13.57 | 1.48 |
| N8 | 1 | 0.219 0.179 0.486 | 5 | 4.966 | +0.034 | 19.65 | 1.67 |
| N9 | 1 | 0.398 0.446 0.790 | 5 | 6.519 | -1.519 | 10.70 | 1.37 |
| N10 | 1 | 0.082 0.235 0.458 | 5 | 5.042 | -0.042 | 19.55 | 1.67 |
| N11 | 1 | 0.707 0.928 0.493 | 5 | 5.001 | -0.001 | 20.64 | 1.70 |
| N12 | 1 | 0.219 0.669 0.365 | 5 | 5.014 | -0.014 | 20.24 | 1.69 |
| N13 | 1 | 0.114 0.717 0.406 | 5 | 4.998 | +0.002 | 20.54 | 1.70 |
| N14 | 1 | 0.624 0.960 0.539 | 5 | 5.010 | -0.010 | 18.99 | 1.66 |
| N15 | 1 | 0.667 0.404 0.333 | 5 | 5.032 | -0.032 | 21.05 | 1.71 |
| N16 | 1 | 0.703 0.465 0.500 | 5 | 5.021 | -0.021 | 18.48 | 1.64 |
| N17 | 1 | 0.149 0.714 0.572 | 5 | 4.998 | +0.002 | 20.05 | 1.69 |
| N18 | 1 | 0.246 0.130 0.807 | 5 | 6.547 | -1.547 | 11.12 | 1.38 |

For an error bar the charges were found again in r²SCAN with lighter settings: 500 eV, a 7×2×1 mesh, a grid of 48×144×256 points and no rVV10.

```
* Integrated atomic properties
# Integrable properties 1 to 4
# Id   cp   ncp   Name  Z   mult     Volume            Pop             Lap          electrons
  1    1    1      N    7   --   1.41031070E+02  7.06875107E+00  6.58415281E-02  4.98449460E+00
  2    2    2      N    7   --   1.18964134E+02  6.99695771E+00  2.86759693E-02  4.98691714E+00
  3    3    3      N    7   --   1.31839410E+02  7.06302531E+00  9.77340439E-02  5.04607862E+00
  4    4    4      N    7   --   7.20238357E+01  8.61547344E+00 -2.50625798E-01  6.55947920E+00
  5    5    5      N    7   --   1.35120535E+02  7.01469667E+00 -2.73613259E-03  5.02881372E+00
  6    6    6      N    7   --   1.43952493E+02  7.09855426E+00 -6.17479164E-02  5.03309511E+00
  7    7    7      N    7   --   9.15740956E+01  8.40636431E+00  5.60620106E-01  6.41997207E+00
  8    8    8      N    7   --   1.32062888E+02  6.88979673E+00  1.69613120E-02  4.94398847E+00
  9    9    9      N    7   --   7.19811166E+01  8.62465434E+00  4.90761116E-01  6.51511488E+00
  10   10   10     N    7   --   1.32608156E+02  7.11035854E+00 -1.36400522E-01  5.06407045E+00
  11   11   11     N    7   --   1.38804205E+02  6.98395627E+00  6.30422788E-02  4.98444367E+00
  12   12   12     N    7   --   1.36379177E+02  6.95229243E+00 -6.55332441E-02  5.01141979E+00
  13   13   13     N    7   --   1.38793507E+02  6.97947825E+00  3.28215073E-02  5.00087977E+00
  14   14   14     N    7   --   1.28528105E+02  7.11538243E+00  2.82077452E-02  5.02580480E+00
  15   15   15     N    7   --   1.41262319E+02  7.05910721E+00 -2.40276822E-01  4.98786711E+00
  16   16   16     N    7   --   1.23907851E+02  7.04392829E+00  2.29644149E-01  4.96345770E+00
  17   17   17     N    7   --   1.35857257E+02  7.01626094E+00 -9.57134492E-03  5.03533594E+00
  18   18   18     N    7   --   7.47622038E+01  8.51622610E+00 -1.65102782E+00  6.54168185E+00
  19   19   19     As   33  --   1.98404053E+02  3.17405609E+01 -2.12823037E-01  1.52718508E+01
  20   20   20     As   33  --   1.55189005E+02  3.12731071E+01 -2.01255367E-01  1.49105886E+01
  21   21   21     As   33  --   1.76771347E+02  3.24409580E+01 -7.00654986E-02  1.51127645E+01
  22   22   22     As   33  --   1.36950096E+02  3.25509147E+01 -8.17049381E-02  1.51800272E+01
  23   23   23     As   33  --   2.05027952E+02  3.20729219E+01  1.86891699E-01  1.53596183E+01
  24   24   24     Se   34  --   2.32645403E+02  3.38612112E+01  1.55197037E-01  6.72012464E+00
  25   25   25     Se   34  --   2.43773448E+02  3.29967239E+01 -2.94342923E-01  6.57982006E+00
  26   26   26     Se   34  --   1.89218269E+02  3.32897859E+01  4.24247365E-02  6.85712220E+00
  27   27   27     Se   34  --   1.90631695E+02  3.37701553E+01 -7.63677218E-01  6.70523728E+00
  28   28   28     Se   34  --   1.76555255E+02  3.33959572E+01 -1.14688913E-01  6.83173249E+00
  29   29   29     Se   34  --   1.83668185E+02  3.31035694E+01 -4.47768584E-01  6.61172535E+00
  30   30   30     Se   34  --   1.78897445E+02  3.53808675E+01  1.52251927E-01  6.72262065E+00
  31   31   31     Se   34  --   1.88072523E+02  3.36690706E+01  4.19939086E-01  6.64144694E+00
  32   32   32     Sb   51  --   1.97176782E+02  4.85619200E+01  1.40445671E-01  1.42614042E+01
  33   33   33     Sb   51  --   1.69305799E+02  4.89230753E+01  3.82315560E-01  1.43001768E+01
  34   34   34     Sb   51  --   2.62822058E+02  4.99020441E+01 -3.85997863E-01  1.45787421E+01
  35   35   35     Sb   51  --   2.10799319E+02  4.95729518E+01 -1.24247960E-01  1.46655163E+01
  36   36   36     Ta   73  --   9.17634688E+01  6.79093442E+01  2.86724497E+00  1.13399948E+01
  37   37   37     Ta   73  --   8.08128416E+01  6.85169720E+01 -3.42548372E-01  1.07476524E+01
  38   38   38     Ta   73  --   7.77216353E+01  6.96974949E+01 -1.96153215E-01  1.06374596E+01
  39   39   39     Ta   73  --   7.54425961E+01  6.45006418E+01 -1.61104631E-01  1.06402434E+01
  40   40   40     Ta   73  --   9.07920936E+01  7.12838667E+01 -1.46722322E-01  1.11912236E+01
------------------------------------------------------------------------------------------------
  Sum                            5.90189362E+03  1.10096938E+03 -1.82542870E-12  3.38000007E+02
```

critic2 took 9.9 s, reading the grids included, with 16 threads (AMD EPYC).

The error bar is the size of the change in each element's mean. It covers the settings, but neither the functional nor the choice of how to divide space.

| Element | First run (e) | Lighter settings (e) | ± |
| --- | --- | --- | --- |
| Ta | +2.095 | +2.089 | 0.007 |
| Sb | +0.557 | +0.549 | 0.008 |
| As | -0.172 | -0.167 | 0.005 |
| Se | -0.712 | -0.709 | 0.003 |
| N | -0.342 | -0.341 | 0.001 |

Hirshfeld's rule divides space otherwise. It shares the density at each point among the atoms in proportion to their free, neutral densities, and usually gives smaller charges. Here it was applied to the smooth valence density of the first run.

```
* Integrated atomic properties
# Integrable properties 1 to 4
# Id   cp   ncp   Name  Z   mult     Volume            Pop             Lap          electrons
  1    1    1      N    7   --   1.41666250E+02  6.97930141E+00 -5.19296693E-03  4.98902372E+00
  2    2    2      N    7   --   1.17602956E+02  7.00052419E+00 -1.00060971E-01  4.99543982E+00
  3    3    3      N    7   --   1.29328938E+02  6.99237332E+00 -1.89589970E-02  5.00601914E+00
  4    4    4      N    7   --   4.50616127E+01  7.37480157E+00 -1.76765364E+00  5.32785744E+00
  5    5    5      N    7   --   1.35235948E+02  6.97821269E+00 -2.55752280E-02  4.99823442E+00
  6    6    6      N    7   --   1.38776883E+02  6.98036266E+00 -1.04731310E-01  5.00926369E+00
  7    7    7      N    7   --   5.66501229E+01  7.36143297E+00 -1.58380577E+00  5.32444027E+00
  8    8    8      N    7   --   1.31576182E+02  6.99568280E+00 -2.92133766E-02  4.99728140E+00
  9    9    9      N    7   --   4.61699763E+01  7.33976103E+00 -1.79925911E+00  5.32847155E+00
  10   10   10     N    7   --   1.31212180E+02  6.97700524E+00 -1.19676263E-02  5.00466538E+00
  11   11   11     N    7   --   1.38102649E+02  7.02072345E+00 -1.05176711E-02  5.00785660E+00
  12   12   12     N    7   --   1.33037822E+02  7.00407527E+00 -7.78845087E-02  5.00806401E+00
  13   13   13     N    7   --   1.39232357E+02  7.02452794E+00  9.12586529E-03  4.99147773E+00
  14   14   14     N    7   --   1.27495668E+02  6.98036275E+00 -4.48550490E-02  4.99519631E+00
  15   15   15     N    7   --   1.36894070E+02  6.99746059E+00 -6.45519477E-02  5.00635980E+00
  16   16   16     N    7   --   1.24697470E+02  7.00859627E+00 -2.62470818E-02  4.99756062E+00
  17   17   17     N    7   --   1.32088413E+02  7.01860344E+00 -3.57681239E-02  5.00637621E+00
  18   18   18     N    7   --   4.80103685E+01  7.34274192E+00 -1.83960976E+00  5.31282660E+00
  19   19   19     As   33  --   1.89715747E+02  3.37526818E+01 -6.84157562E-02  1.49830486E+01
  20   20   20     As   33  --   1.59173653E+02  3.16161633E+01  1.04052078E-01  1.49798988E+01
  21   21   21     As   33  --   1.73102938E+02  3.19154247E+01 -4.59663043E-02  1.50204361E+01
  22   22   22     As   33  --   1.30617000E+02  3.84429541E+01 -5.34788663E-02  1.49103500E+01
  23   23   23     As   33  --   1.93835372E+02  3.17348932E+01 -1.95508541E-01  1.50463489E+01
  24   24   24     Se   34  --   2.02083905E+02  3.25855315E+01 -5.97790600E-01  6.13839722E+00
  25   25   25     Se   34  --   2.13866071E+02  3.25815143E+01 -5.19695047E-01  6.14862169E+00
  26   26   26     Se   34  --   1.53060605E+02  3.26148645E+01 -8.86905386E-01  6.16473174E+00
  27   27   27     Se   34  --   1.71408451E+02  3.28209151E+01 -6.01717453E-01  6.09181757E+00
  28   28   28     Se   34  --   1.47448405E+02  3.27335385E+01 -8.47204850E-01  6.16830884E+00
  29   29   29     Se   34  --   1.60038119E+02  3.29706325E+01 -6.67469450E-01  6.10526743E+00
  30   30   30     Se   34  --   1.55886496E+02  3.25867435E+01 -6.07700332E-01  6.09633446E+00
  31   31   31     Se   34  --   1.62896752E+02  3.28676882E+01 -7.33418043E-01  6.13374459E+00
  32   32   32     Sb   51  --   2.32295262E+02  4.89010893E+01  7.19698626E-01  1.48235913E+01
  33   33   33     Sb   51  --   1.96019666E+02  5.03311039E+01  7.57084912E-01  1.47963596E+01
  34   34   34     Sb   51  --   2.87170620E+02  6.90265116E+01  4.71102040E-01  1.48774901E+01
  35   35   35     Sb   51  --   2.25593008E+02  4.86913114E+01  3.31595332E-01  1.49446943E+01
  36   36   36     Ta   73  --   1.38409378E+02  6.82504968E+01  1.59907387E+00  1.28392989E+01
  37   37   37     Ta   73  --   1.45260748E+02  9.29280873E+01  2.36801131E+00  1.25747753E+01
  38   38   38     Ta   73  --   1.42848447E+02  6.98182482E+01  2.53425491E+00  1.25513661E+01
  39   39   39     Ta   73  --   1.33335192E+02  6.82094422E+01  2.58561217E+00  1.25572516E+01
  40   40   40     Ta   73  --   1.34987925E+02  7.50445959E+01  1.89151265E+00  1.27414558E+01
------------------------------------------------------------------------------------------------
  Sum                            5.90189362E+03  1.14780098E+03  3.19250848E-10  3.38000004E+02
```

critic2 took 12.2 s, reading the grids included, with 16 threads (AMD EPYC).

| Element | Valence | Mean N | Hirshfeld charge (e) | Bader charge (e) |
| --- | --- | --- | --- | --- |
| Ta | 13 | 12.653 | +0.347 | +2.095 |
| Sb | 15 | 14.861 | +0.139 | +0.557 |
| As | 15 | 14.988 | +0.012 | -0.172 |
| Se | 6 | 6.131 | -0.131 | -0.712 |
| N | 5 | 5.073 | -0.073 | -0.342 |

The nominal charges are oxidation states that were assumed with the composition, and not calculated, so they need not be this structure's. Against them the mean Bader charges are Ta +2.10 for +5 (42%), Sb +0.56 for +5 (11%), As -0.17 for +5 (the opposite sign), Se -0.71 for -2 (36%) and N -0.34 for -3 (11%).

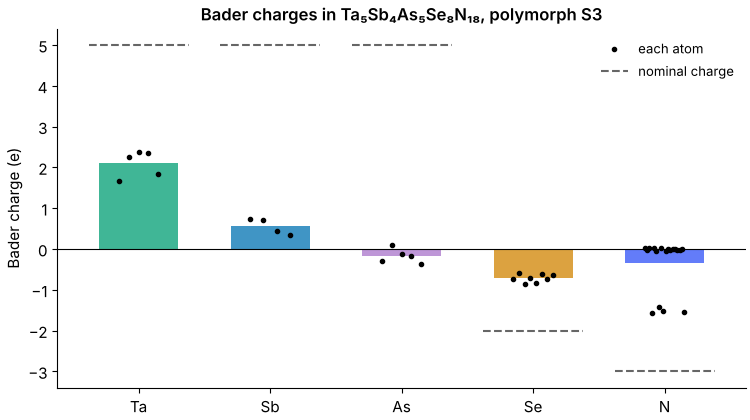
The Bader charge of each atom (dots) and each element's mean (bars), with the assumed nominal charges (dashed).

Neighbours are pairs with no third atom in the sphere that they span, and within 1.2 times either atom's nearest distance, with each distance scaled by the two covalent radii. A contact with under a fifth of the density of the densest one between the same elements is left out, as is one whose line dips twice. Along each pair's straight line the density of all electrons was interpolated, and its least value found. That lies close to the bond critical point of an unbent bond. It is low where closed shells touch, and higher where electrons are shared. Its place divides the distance into two radii.

| Pair | Distance (Å) | In the cell | Least density (e/Å³) | First radius (Å) | Second radius (Å) |
| --- | --- | --- | --- | --- | --- |
| N10–N8 | 1.097 | 1 | 4.814 | 0.55 | 0.55 |
| N16–N3 | 1.097 | 1 | 4.815 | 0.55 | 0.55 |
| N1–N6 | 1.098 | 1 | 4.809 | 0.55 | 0.55 |
| N11–N14 | 1.098 | 1 | 4.812 | 0.55 | 0.55 |
| N12–N13 | 1.098 | 1 | 4.813 | 0.55 | 0.55 |
| N15–N5 | 1.098 | 1 | 4.810 | 0.55 | 0.55 |
| N17–N2 | 1.098 | 1 | 4.807 | 0.55 | 0.55 |
| Ta3–N7 | 1.962 | 1 | 1.078 | 1.04 | 0.92 |
| Ta4–N18 | 2.012 | 1 | 0.940 | 1.07 | 0.95 |
| Ta2–N7 | 2.019 | 1 | 0.923 | 1.07 | 0.95 |
| Ta2–N7 | 2.020 | 1 | 0.920 | 1.07 | 0.95 |
| Ta4–N4 | 2.032 | 2 | 0.905 | 1.08 | 0.96 |
| Ta3–N9 | 2.048 | 1 | 0.884 | 1.09 | 0.96 |
| Ta3–N9 | 2.049 | 1 | 0.883 | 1.09 | 0.96 |
| Ta3–N4 | 2.052 | 1 | 0.880 | 1.09 | 0.96 |
| Ta5–N4 | 2.068 | 1 | 0.811 | 1.10 | 0.97 |
| Ta1–N18 | 2.077 | 1 | 0.788 | 1.08 | 1.00 |
| Ta2–N9 | 2.113 | 1 | 0.751 | 1.10 | 1.01 |
| Ta4–N9 | 2.136 | 1 | 0.715 | 1.11 | 1.03 |
| Ta5–N18 | 2.199 | 1 | 0.619 | 1.14 | 1.06 |
| Ta5–N18 | 2.200 | 1 | 0.618 | 1.14 | 1.06 |
| As2–As4 | 2.459 | 1 | 0.560 | 1.20 | 1.25 |
| As2–As3 | 2.478 | 1 | 0.542 | 1.24 | 1.24 |
| As2–As3 | 2.479 | 1 | 0.542 | 1.24 | 1.24 |
| Sb4–As5 | 2.599 | 1 | 0.493 | 1.30 | 1.30 |
| Sb4–As5 | 2.600 | 1 | 0.492 | 1.30 | 1.30 |
| Sb3–As5 | 2.619 | 1 | 0.484 | 1.31 | 1.31 |
| Sb1–As3 | 2.693 | 1 | 0.449 | 1.35 | 1.35 |
| As4–Se6 | 2.426 | 1 | 0.585 | 1.16 | 1.26 |
| As1–Se1 | 2.545 | 1 | 0.446 | 1.20 | 1.35 |
| As1–Se4 | 2.733 | 1 | 0.305 | 1.28 | 1.45 |
| Sb1–Se2 | 2.568 | 1 | 0.516 | 1.23 | 1.34 |
| Sb3–Se8 | 2.569 | 1 | 0.505 | 1.23 | 1.34 |
| Sb1–Se2 | 2.570 | 1 | 0.515 | 1.23 | 1.34 |
| Sb2–Se8 | 2.781 | 1 | 0.354 | 1.33 | 1.45 |
| Sb2–Se8 | 2.783 | 1 | 0.353 | 1.34 | 1.45 |
| Sb2–Se3 | 2.903 | 1 | 0.286 | 1.39 | 1.51 |
| Sb2–Se3 | 2.907 | 1 | 0.284 | 1.40 | 1.51 |
| Ta2–Se7 | 2.596 | 1 | 0.522 | 1.25 | 1.35 |
| Ta1–Se7 | 2.634 | 1 | 0.456 | 1.26 | 1.37 |
| Ta1–Se7 | 2.638 | 1 | 0.453 | 1.27 | 1.37 |
| Ta5–Se4 | 2.682 | 1 | 0.417 | 1.26 | 1.42 |
| Ta5–Se4 | 2.683 | 1 | 0.416 | 1.26 | 1.42 |
| Ta1–Se4 | 2.686 | 1 | 0.398 | 1.26 | 1.42 |
| Ta3–Se1 | 2.699 | 1 | 0.410 | 1.27 | 1.43 |
| Ta3–Se1 | 2.702 | 1 | 0.408 | 1.27 | 1.43 |
| Ta2–Se3 | 2.743 | 1 | 0.371 | 1.29 | 1.45 |
| Ta4–Se3 | 2.759 | 1 | 0.338 | 1.30 | 1.46 |
| Ta4–Se6 | 2.759 | 1 | 0.367 | 1.30 | 1.46 |
| Ta4–Se6 | 2.761 | 1 | 0.366 | 1.30 | 1.46 |
| Ta2–Se5 | 2.772 | 1 | 0.354 | 1.30 | 1.47 |
| Ta2–Se5 | 2.775 | 1 | 0.352 | 1.30 | 1.47 |
| Ta1–Se5 | 2.780 | 1 | 0.344 | 1.31 | 1.47 |
| Sb2–Sb4 | 2.951 | 1 | 0.355 | 1.51 | 1.45 |
| Ta1–As4 | 2.704 | 1 | 0.385 | 1.30 | 1.41 |
| Ta1–As4 | 2.709 | 1 | 0.381 | 1.30 | 1.41 |
| Ta5–As1 | 2.818 | 1 | 0.326 | 1.35 | 1.47 |
| Ta5–As1 | 2.821 | 1 | 0.324 | 1.35 | 1.47 |

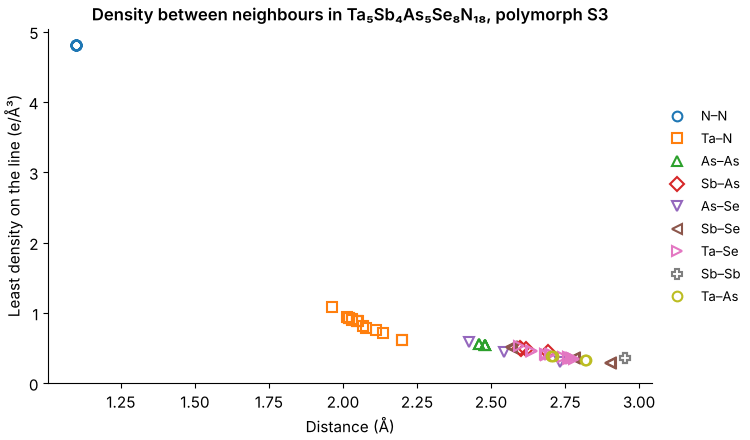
The least electron density on the straight line between each pair of neighbours, against their distance.

This is the density in e/Å³ along the densest contact of each pair of elements, against the share of the way from the first atom to the second.

| Share | N–N, 1.10 Å | Ta–N, 1.96 Å | As–As, 2.46 Å | Sb–As, 2.60 Å | As–Se, 2.43 Å | Sb–Se, 2.57 Å | Ta–Se, 2.60 Å | Sb–Sb, 2.95 Å | Ta–As, 2.70 Å |
| --- | --- | --- | --- | --- | --- | --- | --- | --- | --- |
| 0.15 | 23.8 | 99.7 | 24.7 | 25 | 26 | 25.5 | 30 | 18.6 | 25.1 |
| 0.20 | 9.47 | 29 | 6.65 | 10.8 | 7.12 | 11.3 | 9.89 | 6.24 | 8.57 |
| 0.25 | 6.05 | 11.9 | 2.2 | 3.92 | 2.33 | 4.16 | 4.46 | 2.09 | 3.77 |
| 0.30 | 5.25 | 6.28 | 1.1 | 1.59 | 1.13 | 1.67 | 2.1 | 0.934 | 1.69 |
| 0.35 | 5.03 | 3.53 | 0.771 | 0.848 | 0.779 | 0.867 | 1.07 | 0.574 | 0.83 |
| 0.40 | 4.92 | 2.09 | 0.641 | 0.593 | 0.647 | 0.604 | 0.67 | 0.44 | 0.501 |
| 0.45 | 4.84 | 1.39 | 0.577 | 0.514 | 0.594 | 0.525 | 0.537 | 0.377 | 0.396 |
| 0.50 | 4.82 | 1.11 | 0.561 | 0.493 | 0.59 | 0.521 | 0.529 | 0.356 | 0.39 |
| 0.55 | 4.84 | 1.09 | 0.593 | 0.518 | 0.638 | 0.569 | 0.591 | 0.368 | 0.438 |
| 0.60 | 4.92 | 1.24 | 0.671 | 0.59 | 0.741 | 0.668 | 0.712 | 0.423 | 0.535 |
| 0.65 | 5.03 | 1.54 | 0.812 | 0.708 | 0.913 | 0.83 | 0.896 | 0.551 | 0.678 |
| 0.70 | 5.25 | 2 | 1.15 | 0.964 | 1.24 | 1.1 | 1.18 | 0.908 | 0.924 |
| 0.75 | 6.04 | 2.61 | 2.23 | 1.75 | 2.23 | 1.81 | 1.84 | 2.07 | 1.56 |
| 0.80 | 9.46 | 3.35 | 6.66 | 5.03 | 6.45 | 4.84 | 4.64 | 6.24 | 4.16 |
| 0.85 | 23.8 | 4.47 | 24.7 | 19.7 | 25.1 | 19.7 | 18.8 | 18.6 | 16.6 |

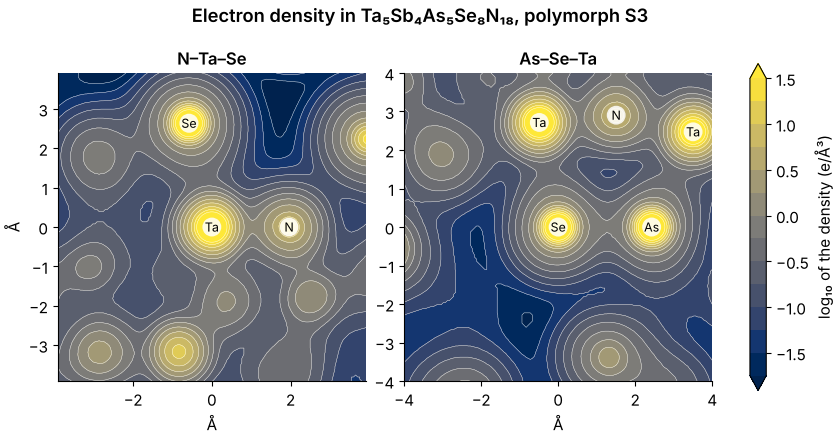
The density of all electrons in planes through N–Ta–Se and As–Se–Ta, with contours a quarter of a decade apart. Atoms within 0.35 Å of a plane are labelled.

The electron localisation function, ELF, is near 1 where electrons pair, 0.5 in a uniform gas, and near 0 between closed shells. It was found from the smooth valence orbitals on a grid of 24×70×140 points, so it is only qualitative near a nucleus, and means nothing inside the cores. These are its values along the same lines.

| Share | N–N | Ta–N | As–As | Sb–As | As–Se | Sb–Se | Ta–Se | Sb–Sb | Ta–As |
| --- | --- | --- | --- | --- | --- | --- | --- | --- | --- |
| 0.25 | 0.50 | 0.84 | 0.59 | 0.21 | 0.55 | 0.18 | 0.81 | 0.36 | 0.78 |
| 0.30 | 0.65 | 0.81 | 0.68 | 0.35 | 0.65 | 0.32 | 0.65 | 0.49 | 0.58 |
| 0.35 | 0.76 | 0.69 | 0.71 | 0.43 | 0.69 | 0.40 | 0.43 | 0.54 | 0.33 |
| 0.40 | 0.83 | 0.52 | 0.73 | 0.48 | 0.70 | 0.43 | 0.33 | 0.63 | 0.23 |
| 0.45 | 0.86 | 0.38 | 0.76 | 0.57 | 0.72 | 0.53 | 0.44 | 0.73 | 0.31 |
| 0.50 | 0.87 | 0.37 | 0.78 | 0.69 | 0.76 | 0.67 | 0.66 | 0.75 | 0.53 |
| 0.55 | 0.86 | 0.52 | 0.79 | 0.74 | 0.79 | 0.76 | 0.82 | 0.69 | 0.72 |
| 0.60 | 0.83 | 0.70 | 0.78 | 0.74 | 0.81 | 0.80 | 0.88 | 0.57 | 0.79 |
| 0.65 | 0.76 | 0.81 | 0.78 | 0.74 | 0.81 | 0.81 | 0.90 | 0.48 | 0.81 |
| 0.70 | 0.65 | 0.84 | 0.74 | 0.71 | 0.78 | 0.80 | 0.89 | 0.44 | 0.81 |
| 0.75 | 0.50 | 0.80 | 0.65 | 0.64 | 0.72 | 0.75 | 0.85 | 0.32 | 0.76 |

| Pair | Mean ELF where the density is least |
| --- | --- |
| N–N | 0.87 |
| Ta–N | 0.39 |
| As–As | 0.77 |
| Sb–As | 0.71 |
| As–Se | 0.54 |
| Sb–Se | 0.52 |
| Ta–Se | 0.43 |
| Sb–Sb | 0.75 |
| Ta–As | 0.43 |

Its maxima above 0.6 that lie over 0.45 Å from every nucleus mark bonding pairs, lone pairs, or the closed outer shell of an anion or a cation. One this close to a heavy atom can lie inside its core. In a void with almost no density the function is unreliable. Those over 0.5 Å beyond the nearest atom's covalent radius aren't listed. This is the highest beside each site.

| Nearest site | ELF | Fractional position | Distance (Å) | Next nearest | Its distance (Å) |
| --- | --- | --- | --- | --- | --- |
| N1 | 0.97 | 0.583 0.057 0.386 | 0.73 | N6 | 1.83 |
| N5 | 0.97 | 0.458 0.257 0.343 | 0.70 | N15 | 1.80 |
| N16 | 0.97 | 0.792 0.429 0.521 | 0.74 | N3 | 1.84 |
| N13 | 0.97 | 0.042 0.743 0.436 | 0.75 | N12 | 1.85 |
| N8 | 0.97 | 0.292 0.143 0.507 | 0.71 | N10 | 1.80 |
| N3 | 0.97 | 0.458 0.557 0.457 | 0.70 | N16 | 1.79 |
| N2 | 0.97 | 0.917 0.671 0.643 | 0.76 | N17 | 1.85 |
| N10 | 0.97 | 0.000 0.271 0.436 | 0.75 | N8 | 1.84 |
| N11 | 0.97 | 0.750 0.900 0.464 | 0.70 | N14 | 1.79 |
| N14 | 0.97 | 0.583 0.986 0.571 | 0.75 | N11 | 1.85 |
| N17 | 0.97 | 0.250 0.729 0.543 | 0.76 | N2 | 1.86 |
| N15 | 0.97 | 0.750 0.457 0.329 | 0.66 | N5 | 1.76 |
| N6 | 0.97 | 0.167 0.914 0.300 | 0.74 | N1 | 1.84 |
| N12 | 0.96 | 0.292 0.643 0.336 | 0.75 | N13 | 1.84 |
| Se7 | 0.94 | 0.542 0.786 0.714 | 0.86 | N2 | 2.78 |
| Se2 | 0.94 | 0.917 0.157 0.243 | 0.91 | Sb1 | 2.86 |
| Se6 | 0.94 | 0.875 0.243 0.971 | 0.90 | As4 | 2.80 |
| Se4 | 0.94 | 0.083 0.929 0.657 | 0.86 | N2 | 2.80 |
| Se1 | 0.94 | 0.333 0.429 0.607 | 0.88 | N16 | 2.75 |
| Se5 | 0.92 | 0.125 0.800 0.929 | 0.85 | As2 | 2.80 |
| Se8 | 0.92 | 0.667 0.814 0.100 | 0.80 | As2 | 2.75 |
| As1 | 0.90 | 0.167 0.171 0.600 | 1.32 | N8 | 2.47 |
| Se3 | 0.89 | 0.500 0.557 0.893 | 0.93 | Ta2 | 1.82 |
| As5 | 0.88 | 0.500 0.386 0.214 | 1.24 | N15 | 2.56 |
| As3 | 0.87 | 0.333 0.186 0.043 | 1.20 | Se6 | 3.08 |
| Ta4 | 0.87 | 0.333 0.286 0.821 | 0.46 | N18 | 1.78 |
| As2 | 0.87 | 0.667 0.871 0.000 | 0.87 | Se8 | 2.76 |
| N18 | 0.87 | 0.292 0.171 0.829 | 0.63 | Ta4 | 1.48 |
| Ta3 | 0.87 | 0.875 0.443 0.764 | 0.47 | N7 | 1.79 |
| Ta2 | 0.87 | 0.500 0.614 0.800 | 0.47 | N7 | 1.80 |
| N4 | 0.86 | 0.833 0.343 0.786 | 0.59 | Ta3 | 1.48 |
| N7 | 0.86 | 0.833 0.629 0.779 | 0.64 | Ta2 | 1.55 |
| N9 | 0.86 | 0.375 0.414 0.814 | 0.68 | Ta4 | 1.51 |
| Ta5 | 0.85 | 0.833 0.143 0.764 | 0.50 | N18 | 1.72 |
| Sb1 | 0.85 | 0.292 0.914 0.200 | 1.48 | N6 | 2.65 |
| Ta1 | 0.85 | 0.167 0.914 0.814 | 0.45 | Se5 | 2.37 |
| As4 | 0.83 | 0.917 0.000 0.879 | 0.90 | Ta1 | 1.86 |
| Sb3 | 0.82 | 0.708 0.757 0.271 | 1.54 | N12 | 2.91 |
| Sb4 | 0.79 | 0.917 0.286 0.064 | 1.41 | Se6 | 2.89 |
| Sb2 | 0.76 | 0.042 0.529 0.057 | 1.42 | Sb4 | 1.55 |

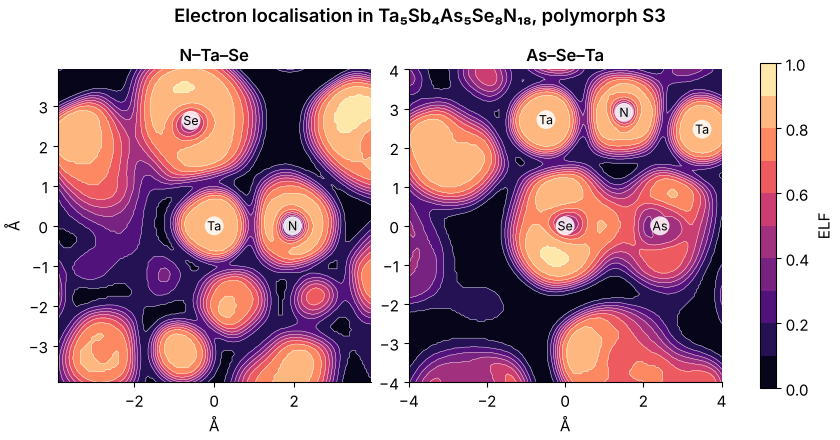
The electron localisation function of the valence electrons in planes through N–Ta–Se and As–Se–Ta. Atoms within 0.35 Å of a plane are labelled, and values inside their cores mean nothing. Any specks or ragged edges where the density is low are numerical noise.

VASP averages an electron's electrostatic energy in the smooth density over a small sphere round each nucleus. Between atoms of one element, a lower energy tends to bind the core electrons more tightly. It isn't a core level, which also feels exchange and correlation, and the true shape of the atom's own shells inside its sphere. So calculated core levels can split by more or less. These are VASP's values in eV, with the atoms in order of atomic number.

```
 average (electrostatic) potential at core
       1-126.4241       2-125.9723       3-126.1290       4-123.7863       5-126.3387
       6-126.4384       7-123.3996       8-126.0141       9-123.4330      10-126.0144
      11-125.9171      12-126.3418      13-126.3215      14-125.9241      15-126.3429
      16-126.1359      17-125.9450      18-123.7998      19 -38.3969      20 -39.1669
      21 -38.9316      22 -39.2258      23 -38.8798      24 -59.2963      25 -59.9321
      26 -59.8286      27 -59.4967      28 -59.3255      29 -59.8927      30 -59.3590
      31 -60.4080      32 -90.0990      33 -90.2015      34 -89.9408      35 -89.5847
      36 -97.9891      37 -98.7576      38 -98.5695      39 -98.8766      40 -98.3315
```

| Site | Energy at the core (eV) | Below the element's mean (eV) | Madelung potential of the Bader charges (V) | Of the nominal charges (V) |
| --- | --- | --- | --- | --- |
| Ta1 | -97.989 | -0.52 | -9.70 | +92.67 |
| Ta2 | -98.758 | +0.25 | -18.59 | +55.22 |
| Ta3 | -98.570 | +0.06 | -20.44 | -18.71 |
| Ta4 | -98.877 | +0.37 | -19.97 | +98.46 |
| Ta5 | -98.332 | -0.17 | -12.30 | +28.60 |
| Sb1 | -90.099 | +0.14 | -5.46 | +87.25 |
| Sb2 | -90.201 | +0.24 | -4.21 | +185.85 |
| Sb3 | -89.941 | -0.02 | -2.97 | +29.37 |
| Sb4 | -89.585 | -0.37 | -2.38 | +187.07 |
| As1 | -38.397 | -0.52 | +4.06 | -81.15 |
| As2 | -39.167 | +0.25 | -0.68 | +230.20 |
| As3 | -38.932 | +0.01 | +0.94 | +220.28 |
| As4 | -39.226 | +0.31 | +3.99 | +194.20 |
| As5 | -38.880 | -0.04 | +2.01 | +99.27 |
| Se1 | -59.296 | -0.40 | +5.93 | -78.86 |
| Se2 | -59.932 | +0.24 | +2.89 | +74.88 |
| Se3 | -59.829 | +0.14 | +9.79 | +207.28 |
| Se4 | -59.497 | -0.20 | +7.86 | -15.79 |
| Se5 | -59.325 | -0.37 | +10.36 | +204.82 |
| Se6 | -59.893 | +0.20 | +6.67 | +237.07 |
| Se7 | -59.359 | -0.33 | +8.81 | +49.76 |
| Se8 | -60.408 | +0.72 | +6.28 | +208.94 |
| N1 | -126.424 | +0.83 | -2.35 | -203.44 |
| N2 | -125.972 | +0.38 | -3.16 | -182.08 |
| N3 | -126.129 | +0.54 | -3.43 | -274.57 |
| N4 | -123.786 | -1.81 | +25.04 | +152.48 |
| N5 | -126.339 | +0.75 | -3.52 | -178.83 |
| N6 | -126.438 | +0.85 | -0.42 | -151.35 |
| N7 | -123.400 | -2.19 | +20.90 | +92.13 |
| N8 | -126.014 | +0.42 | -3.32 | -253.18 |
| N9 | -123.433 | -2.16 | +23.32 | +120.92 |
| N10 | -126.014 | +0.42 | -2.45 | -262.10 |
| N11 | -125.917 | +0.32 | – | -261.60 |
| N12 | -126.342 | +0.75 | -1.38 | -199.66 |
| N13 | -126.322 | +0.73 | -2.05 | -243.63 |
| N14 | -125.924 | +0.33 | -2.59 | -231.79 |
| N15 | -126.343 | +0.75 | -2.63 | -165.36 |
| N16 | -126.136 | +0.54 | -3.30 | -265.14 |
| N17 | -125.945 | +0.35 | -3.51 | -228.91 |
| N18 | -123.800 | -1.79 | +23.92 | +179.87 |

The Madelung potentials are Ewald sums over point charges at the other nuclei. A higher one binds electrons more tightly, but it leaves out the atom's own charge and the shapes of its neighbours, so it need not follow small shifts. Their energy, E = ½ Σ qV, is -4.65 eV per atom with the Bader charges and 161.69 with the nominal ones.

## Compression and biaxial strain of Ta5Sb4As5Se8N18, polymorph S3

The elastic constants hold for small strains. These calculations go further, to see how the crystal stiffens under pressure, which of its bonds give way, and what it would cost to hold it to a substrate.

### The set-up

The settings and the unstrained structure are those of the elastic constants: VASP with plane waves up to 600 eV and r²SCAN+rVV10, in a cell of 40 atoms with a 12×4×2 k-mesh. In this calculation the cell at rest has no gap, so every cell's levels are filled by linear tetrahedra, whether or not its distortion opens one. There is no spin polarisation or spin–orbit coupling. Normal stresses first have the finite basis's offset taken off, which the strained cells put at 0.151 GPa, with tension positive, times the unstrained volume over the cell's own. The unstrained cell keeps a stress of -0.021 -0.016 0.029 0.002 0.002 -0.002 GPa, with tension positive and in the order xx, yy, zz, yz, xz, xy. All pressures, stresses and energies here are counted from the unstrained cell's. A relaxation starts from a guess in the open learned potential PET-OMat, as far as that stays near the start, and DFT takes it to forces under 10 meV/Å, or 20 after eight points. One that doesn't get there may end by repeating its best geometry. For each point the listings have VASP's last cycle, its energy in eV and its stress, and then the largest force. The stress is in kbar, in the order xx, yy, zz, xy, yz, zx, and is positive in compression, so a tenth of the mean of the first three is a pressure in GPa. The unstrained cell's last point was:

```
DAV:  14    -0.715575650883E+03   -0.14064E-07   -0.12142E-07 12870   0.471E-03
   1 F= -.71557565E+03 E0= -.71557565E+03  d E =0.000000E+00
  in kB      -1.29845    -1.35100    -1.79829     0.02390    -0.02296    -0.02395
```

The last point's cell, and its atoms' positions in Å and forces in eV/Å, follow. The atoms are in the order 18 N, 5 As, 8 Se, 4 Sb and 5 Ta.

```
  volume of cell :      870.92
      direct lattice vectors                 reciprocal lattice vectors
    -3.575314700 -0.000528400 -0.000223900    -0.279690569 -0.043523123  0.021444342
     1.787106700-11.482775500  0.003294100     0.000012177 -0.087081890  0.011064354
     1.206975200  2.695379700 21.212631300    -0.000002954  0.000013064  0.047140232

 POSITION                                       TOTAL-FORCE (eV/Angst)
 -----------------------------------------------------------------------------------
     -1.18571      0.71812      7.61960         0.000144      0.000253     -0.004735
      1.91257     -6.25268     13.01986         0.000331      0.000852     -0.000508
     -0.48420     -4.70169     10.04448        -0.000704     -0.000855      0.001162
     -1.45818     -1.29438     16.90962        -0.000107      0.000596     -0.000474
     -0.99129     -2.68501      7.20688         0.001734     -0.001937     -0.000276
      1.11478    -10.12001      6.89774         0.000398     -0.000459      0.003740
     -1.45797     -4.78724     16.50476         0.000073     -0.000012     -0.000428
      0.10308     -0.73403     10.29942        -0.000003      0.000338     -0.000407
      0.32989     -2.99373     16.73814         0.000131     -0.000093     -0.000795
      0.67791     -1.46639      9.71851         0.000627     -0.000569      0.000208
     -0.29055     -9.33564     10.42907        -0.000026     -0.000929     -0.000664
      0.82574     -6.66686      7.75709         0.000264      0.001060      0.000799
      1.35091     -7.15355      8.58885         0.000275     -0.002298     -0.002144
      0.13166     -9.56737     11.41528         0.000142      0.000984      0.000719
     -1.27439     -3.73771      7.07673        -0.001304      0.002012     -0.000643
     -1.09030     -3.98395     10.61180         0.001087      0.000817     -0.000989
      1.43254     -6.67536     12.12740         0.000710      0.000028     -0.000008
      0.32904      0.68079     17.10635         0.000057     -0.000428     -0.000641
      0.33069     -0.65343     13.98355         0.000426      0.000521     -0.000467
     -0.88216    -10.87679      0.05679         0.000404     -0.000121      0.000272
     -0.88175     -0.82890      0.99641         0.000489     -0.000099     -0.000301
     -1.46138      2.16676     19.08379         0.000381     -0.000165      0.000428
     -0.85520     -4.66557      3.65092         0.000879      0.000278      0.000060
      0.33196     -3.18706     13.72695         0.000482     -0.000197     -0.000926
     -2.67147     -1.34629      4.29344         0.000646     -0.001039     -0.000127
      0.33462     -3.32917     19.59694         0.000994      0.001195     -0.000784
      2.11616     -9.47121     14.55743         0.000290      0.000043      0.000321
      2.11566     -6.54556     18.86458         0.000535      0.000247     -0.000045
     -1.45979     -0.17290     19.71506         0.000404     -0.000081     -0.000465
      0.32598     -7.16423     16.00140         0.000419      0.000050     -0.000431
     -0.87010     -8.28299      2.17332         0.000688     -0.000273      0.001270
     -0.88323      0.29169      3.44522        -0.000082      0.001261     -0.000445
      0.91907     -7.08166      0.42500        -0.001422     -0.000584      0.006165
     -0.85553     -7.14460      4.47967        -0.002406      0.003727      0.002911
     -2.64358     -4.45870      1.77418         0.001165     -0.000426      0.001641
      2.11490     -8.72495     17.13951        -0.000894      0.000431     -0.001489
      0.33012     -4.99203     17.42197        -0.001682     -0.001173     -0.000717
     -1.45740     -2.98113     15.74109        -0.002236     -0.002080     -0.001192
      0.32945     -1.17947     17.86608        -0.001570     -0.001549      0.001389
     -1.45847      0.48098     15.84402        -0.001736      0.000676     -0.000982
 -----------------------------------------------------------------------------------
    total drift:                               -0.007383     -0.000506      0.002074
```

### As a strained film

The (0 0 1) planes are the lattice's most widely spaced, with the normal (0.00, 0.00, 1.00), and are the one orientation tried for a film. That plane is stretched or squeezed equally in all directions, as a substrate would hold it, with a positive misfit for a stretch, while the atoms, the thickness and the tilt of the cell's third axis relax. The cell is bulk crystal, with no surface or interface.

At a misfit of -2.0% the points were:

```
point 1
DAV:  31    -0.715047697649E+03   -0.11315E-05   -0.19126E-05 30855   0.185E-02
   1 F= -.71504770E+03 E0= -.71504770E+03  d E =0.000000E+00
  in kB      44.29825    53.98662    27.39228    -1.10117    -0.42670    -1.69695
  largest force 3677.7 meV/Å
point 2
DAV:  13    -0.715319435501E+03    0.64624E-06   -0.13988E-06 17880   0.158E-02
   1 F= -.71531944E+03 E0= -.71531944E+03  d E =0.000000E+00
  in kB      24.34241    20.38253    -1.78774     0.01944     0.77411    -0.26186
  largest force 495.9 meV/Å
point 3
DAV:  11    -0.715314670128E+03    0.49710E-06   -0.65888E-06 25545   0.196E-02
   1 F= -.71531467E+03 E0= -.71531467E+03  d E =0.000000E+00
  in kB      24.13191    17.98910    -2.69525     0.12513     0.26152     0.01529
  largest force 99.3 meV/Å
point 4
DAV:  10    -0.715327495004E+03    0.13840E-05   -0.34271E-06 20625   0.166E-02
   1 F= -.71532750E+03 E0= -.71532750E+03  d E =0.000000E+00
  in kB      24.89020    18.37088    -1.64335     0.15597     0.03151    -0.00874
  largest force 78.7 meV/Å
point 5
DAV:   9    -0.715328493506E+03   -0.57579E-06   -0.36007E-06 21450   0.135E-02
   1 F= -.71532849E+03 E0= -.71532849E+03  d E =0.000000E+00
  in kB      24.72705    18.13214    -1.71738     0.15998    -0.18436    -0.00409
  largest force 87.1 meV/Å
point 6
DAV:   8    -0.715329213705E+03    0.51426E-07   -0.46362E-06 22560   0.128E-02
   1 F= -.71532921E+03 E0= -.71532921E+03  d E =0.000000E+00
  in kB      24.60653    18.31705    -1.90500     0.12678    -0.04774    -0.03757
  largest force 22.4 meV/Å
point 7
DAV:   8    -0.715329581634E+03   -0.30668E-06   -0.14570E-05 28815   0.178E-02
   1 F= -.71532958E+03 E0= -.71532958E+03  d E =0.000000E+00
  in kB      24.65492    18.30080    -1.77548     0.12834    -0.01983    -0.04212
  largest force 14.4 meV/Å
point 8
DAV:   8    -0.715329842811E+03    0.60278E-06   -0.39475E-06 16170   0.185E-02
   1 F= -.71532984E+03 E0= -.71532984E+03  d E =0.000000E+00
  in kB      24.61779    18.24420    -1.82807     0.14079    -0.04331    -0.04194
  largest force 18.5 meV/Å
point 9
DAV:   8    -0.715330155948E+03   -0.60707E-06   -0.12141E-05 25725   0.190E-02
   1 F= -.71533016E+03 E0= -.71533016E+03  d E =0.000000E+00
  in kB      24.53652    18.03346    -2.06143     0.19140    -0.10162    -0.02406
  largest force 48.8 meV/Å
point 10
DAV:   9    -0.715330590889E+03    0.19293E-05   -0.24182E-06 18855   0.151E-02
   1 F= -.71533059E+03 E0= -.71533059E+03  d E =0.000000E+00
  in kB      24.43700    17.94777    -2.16424     0.22314    -0.12652    -0.01547
  largest force 70.3 meV/Å
point 11
DAV:   8    -0.715330899714E+03    0.64597E-06   -0.98546E-06 24990   0.174E-02
   1 F= -.71533090E+03 E0= -.71533090E+03  d E =0.000000E+00
  in kB      24.38431    17.96547    -2.02106     0.19263    -0.10493    -0.00857
  largest force 44.3 meV/Å
point 12
DAV:  10    -0.715331020181E+03    0.50047E-06   -0.23631E-06 20085   0.116E-02
   1 F= -.71533102E+03 E0= -.71533102E+03  d E =0.000000E+00
  in kB      24.32991    17.91104    -1.93749     0.19428    -0.12589     0.00371
  largest force 65.9 meV/Å
point 13
DAV:   9    -0.715331155811E+03    0.15794E-05   -0.10047E-06 15675   0.162E-02
   1 F= -.71533116E+03 E0= -.71533116E+03  d E =0.000000E+00
  in kB      24.45692    18.05642    -1.67507     0.14077    -0.01467    -0.00694
  largest force 25.8 meV/Å
point 14
DAV:   8    -0.715331062125E+03   -0.50881E-06   -0.17732E-05 30375   0.190E-02
   1 F= -.71533106E+03 E0= -.71533106E+03  d E =0.000000E+00
  in kB      24.52458    18.09013    -1.62058     0.09994     0.05818    -0.01051
  largest force 64.8 meV/Å
point 15
DAV:   8    -0.715331198116E+03   -0.39509E-06   -0.74348E-06 24945   0.155E-02
   1 F= -.71533120E+03 E0= -.71533120E+03  d E =0.000000E+00
  in kB      24.39224    17.92183    -1.85482     0.14570    -0.04285    -0.02584
  largest force 13.1 meV/Å
```

The last point's cell, positions and forces are:

```
  volume of cell :      848.84
      direct lattice vectors                 reciprocal lattice vectors
    -3.503808553 -0.000517122  0.002227055    -0.285383885 -0.044395094  0.020899868
     1.751364119-11.253117873  0.010903181     0.000020000 -0.088850651  0.010834299
     1.167980342  2.624903121 21.524327028     0.000029518  0.000049601  0.046451409

 POSITION                                       TOTAL-FORCE (eV/Angst)
 -----------------------------------------------------------------------------------
     -1.19550      0.68202      7.72730         0.008618      0.008201     -0.005517
      1.84345     -6.22150     13.16757        -0.001611     -0.003994     -0.009675
     -0.52643     -4.63222     10.14606         0.003693      0.002749      0.000615
     -1.44505     -1.25906     17.18421        -0.000035      0.000335     -0.000771
     -0.94055     -2.66166      7.28234        -0.004486     -0.002754      0.001630
      1.02879     -9.95619      6.96156        -0.008189     -0.007839      0.005935
     -1.44534     -4.71759     16.73969         0.000076      0.000176     -0.000379
      0.12183     -0.77222     10.46527         0.004977     -0.008078     -0.005387
      0.30658     -2.93450     17.00966        -0.000169     -0.000470      0.000342
      0.67173     -1.45661      9.80694        -0.005807      0.008086      0.004474
     -0.24265     -9.19621     10.64611        -0.005585     -0.000184     -0.002311
      0.83108     -6.59296      7.85775        -0.000707      0.002701      0.003687
      1.31806     -7.09224      8.70516        -0.001225     -0.001139     -0.002617
      0.11277     -9.42887     11.65809         0.004276      0.000002      0.003920
     -1.20865     -3.71660      7.13899         0.003049      0.003826      0.002251
     -1.07291     -3.91691     10.77378        -0.002430     -0.002495      0.000904
      1.38082     -6.55815     12.23028         0.002756      0.004084      0.009089
      0.30693      0.68410     17.36797        -0.000704     -0.000151     -0.000404
      0.30504     -0.69182     14.21522         0.000050     -0.000780      0.000815
     -0.86071    -10.59351      0.06493         0.001365     -0.000106      0.000215
     -0.85935     -0.77854      1.01450        -0.000197      0.000185      0.000614
     -1.44443      2.14875     19.38798         0.000647     -0.000072     -0.000095
     -0.83579     -4.52078      3.71600        -0.001181      0.000861      0.000296
      0.30437     -3.21409     13.95896         0.000275      0.000209     -0.000676
     -2.61140     -1.32016      4.34624        -0.000399     -0.001173     -0.002452
      0.31399     -3.25766     19.89732        -0.000762      0.000521     -0.001072
      2.05726     -9.26612     14.79360         0.000425     -0.000295      0.000308
      2.05980     -6.40448     19.15809         0.000137     -0.000507     -0.000784
     -1.44373     -0.17219     20.02891         0.000277      0.000251     -0.001326
      0.30425     -6.99802     16.21825         0.000285     -0.000183     -0.000015
     -0.84975     -8.10462      2.23990        -0.001347      0.000234      0.000083
     -0.85969      0.33195      3.48094         0.000648     -0.002262      0.000301
      0.90323     -6.92442      0.46815        -0.000873     -0.001213     -0.001050
     -0.84148     -6.99076      4.56327        -0.001948     -0.000363     -0.000078
     -2.58949     -4.30579      1.82035        -0.001229     -0.001134      0.000726
      2.05780     -8.51726     17.40560         0.001200     -0.000155     -0.000114
      0.30754     -4.90156     17.69799         0.001361      0.000446      0.001399
     -1.44600     -2.91300     15.97730         0.001688      0.000542     -0.000708
      0.30751     -1.16902     18.17143         0.001258      0.000815      0.000163
     -1.44550      0.48033     16.08968         0.001824      0.001123     -0.002339
 -----------------------------------------------------------------------------------
    total drift:                                0.009167     -0.003268      0.002842
```

At a misfit of +2.0% the points were:

```
point 1
DAV:  23    -0.715104952493E+03   -0.30779E-06   -0.11324E-05 24750   0.200E-02
   1 F= -.71510495E+03 E0= -.71510495E+03  d E =0.000000E+00
  in kB     -38.92580   -46.96985   -25.65337     1.08126     0.17865     1.23461
  largest force 3126.0 meV/Å
point 2
DAV:  13    -0.715362830702E+03   -0.36194E-06   -0.24163E-06 18765   0.139E-02
   1 F= -.71536283E+03 E0= -.71536283E+03  d E =0.000000E+00
  in kB     -22.01429   -16.75637    -1.57015     0.14473    -0.53180     0.18461
  largest force 279.8 meV/Å
point 3
DAV:  10    -0.715366685750E+03   -0.18156E-06   -0.94784E-06 28890   0.149E-02
   1 F= -.71536669E+03 E0= -.71536669E+03  d E =0.000000E+00
  in kB     -22.65939   -17.70351    -1.72968     0.05601     0.06825     0.02732
  largest force 112.1 meV/Å
point 4
DAV:   8    -0.715368384010E+03   -0.10882E-05   -0.11329E-05 29025   0.200E-02
   1 F= -.71536838E+03 E0= -.71536838E+03  d E =0.000000E+00
  in kB     -22.85434   -18.10809    -2.08775    -0.18206     0.26300     0.02664
  largest force 160.2 meV/Å
point 5
DAV:   8    -0.715368798569E+03   -0.13459E-05   -0.27028E-06 19425   0.115E-02
   1 F= -.71536880E+03 E0= -.71536880E+03  d E =0.000000E+00
  in kB     -22.84066   -17.98539    -2.11521     0.08750    -0.19678     0.07567
  largest force 156.4 meV/Å
point 6
DAV:   8    -0.715369058145E+03   -0.15977E-06   -0.17101E-06 17955   0.199E-02
   1 F= -.71536906E+03 E0= -.71536906E+03  d E =0.000000E+00
  in kB     -22.49562   -17.48931    -1.85242    -0.17642     0.00339    -0.09784
  largest force 127.2 meV/Å
point 7
DAV:   8    -0.715369301784E+03   -0.14728E-05   -0.63694E-06 22245   0.176E-02
   1 F= -.71536930E+03 E0= -.71536930E+03  d E =0.000000E+00
  in kB     -22.60175   -17.72801    -1.87420    -0.00207    -0.07767     0.01172
  largest force 266.7 meV/Å
point 8
DAV:   8    -0.715369386869E+03    0.81577E-06   -0.43965E-06 19620   0.177E-02
   1 F= -.71536939E+03 E0= -.71536939E+03  d E =0.000000E+00
  in kB     -22.52523   -17.55803    -1.71275    -0.07321     0.04829    -0.05468
  largest force 53.6 meV/Å
point 9
DAV:   6    -0.715369622057E+03   -0.19428E-05   -0.14114E-05 30945   0.254E-02
   1 F= -.71536962E+03 E0= -.71536962E+03  d E =0.000000E+00
  in kB     -22.65753   -17.80892    -1.90419    -0.06231     0.03799     0.04727
  largest force 83.5 meV/Å
point 10
DAV:   8    -0.715369800542E+03   -0.59438E-06   -0.10925E-06 17370   0.139E-02
   1 F= -.71536980E+03 E0= -.71536980E+03  d E =0.000000E+00
  in kB     -22.74744   -17.96683    -2.13103    -0.02402    -0.12646     0.00209
  largest force 169.4 meV/Å
point 11
DAV:   8    -0.715370170808E+03   -0.14075E-05   -0.90630E-06 26250   0.211E-02
   1 F= -.71537017E+03 E0= -.71537017E+03  d E =0.000000E+00
  in kB     -22.66919   -17.75838    -1.91499    -0.13942     0.01644    -0.00267
  largest force 114.9 meV/Å
point 12
DAV:   8    -0.715370064884E+03   -0.13320E-05   -0.41273E-06 22455   0.159E-02
   1 F= -.71537006E+03 E0= -.71537006E+03  d E =0.000000E+00
  in kB     -22.39870   -17.24802    -1.50002     0.15850    -0.18870    -0.11371
  largest force 245.5 meV/Å
point 13
DAV:   8    -0.715370264232E+03    0.39516E-06   -0.21369E-06 18000   0.146E-02
   1 F= -.71537026E+03 E0= -.71537026E+03  d E =0.000000E+00
  in kB     -22.52964   -17.46301    -1.77404    -0.09122     0.04135    -0.01638
  largest force 48.1 meV/Å
point 14
DAV:   7    -0.715370335520E+03   -0.19085E-05   -0.35015E-06 19425   0.167E-02
   1 F= -.71537034E+03 E0= -.71537034E+03  d E =0.000000E+00
  in kB     -22.53035   -17.51668    -1.72087     0.00954    -0.05737    -0.03076
  largest force 53.7 meV/Å
point 15
DAV:   6    -0.715370347668E+03    0.66563E-06   -0.11509E-05 26490   0.299E-02
   1 F= -.71537035E+03 E0= -.71537035E+03  d E =0.000000E+00
  in kB     -22.55882   -17.62707    -1.77465    -0.04793    -0.07757    -0.06479
  largest force 41.3 meV/Å
point 16
DAV:   7    -0.715370344273E+03    0.26792E-06   -0.10429E-05 28125   0.182E-02
   1 F= -.71537034E+03 E0= -.71537034E+03  d E =0.000000E+00
  in kB     -22.56544   -17.60631    -1.78535    -0.14688     0.04432    -0.00510
  largest force 99.0 meV/Å
point 17
DAV:   8    -0.715370391032E+03    0.74058E-06   -0.10299E-06 15540   0.152E-02
   1 F= -.71537039E+03 E0= -.71537039E+03  d E =0.000000E+00
  in kB     -22.53560   -17.51070    -1.76484    -0.05847    -0.00715    -0.03396
  largest force 11.9 meV/Å
```

The last point's cell, positions and forces are:

```
  volume of cell :      892.51
      direct lattice vectors                 reciprocal lattice vectors
    -3.646820794 -0.000539909 -0.003508470    -0.274226308 -0.042665843  0.022014417
     1.822848577-11.712430014  0.006919563     0.000001847 -0.085372464  0.011217801
     1.250241653  2.745604257 20.895065158    -0.000046046  0.000021108  0.047858172

 POSITION                                       TOTAL-FORCE (eV/Angst)
 -----------------------------------------------------------------------------------
     -1.21642      0.71212      7.47142         0.006186      0.005826     -0.006860
      1.97902     -6.30783     12.87220        -0.000844     -0.000103     -0.000535
     -0.46548     -4.82597      9.94218         0.007039     -0.008797     -0.003712
     -1.46831     -1.33048     16.64096         0.000204      0.000536     -0.000780
     -1.01891     -2.75283      7.11176         0.002940      0.006037      0.003643
      1.17108    -10.28621      6.86476        -0.005143     -0.007439      0.006963
     -1.46745     -4.85472     16.27077         0.000207      0.000204     -0.000435
      0.10550     -0.72861     10.10183         0.000208     -0.001925     -0.001034
      0.35610     -3.05232     16.47234         0.000337     -0.000219     -0.000238
      0.69051     -1.51014      9.60048        -0.001455      0.000437      0.001389
     -0.29416     -9.52750     10.24592        -0.001444     -0.000053     -0.005430
      0.84050     -6.78178      7.67562        -0.001940      0.000910     -0.002709
      1.40427     -7.28417      8.47199         0.001870     -0.001647      0.003555
      0.17559     -9.75748     11.21078         0.000313     -0.001669      0.005404
     -1.37671     -3.78358      6.99118        -0.004990     -0.008472      0.000812
     -1.09809     -4.07193     10.42738        -0.006352      0.006813      0.006227
      1.50351     -6.82222     12.02673         0.001307     -0.001031      0.001498
      0.35420      0.67687     16.84429         0.000088      0.001533     -0.000902
      0.36017     -0.63180     13.76120        -0.000088     -0.000431     -0.000343
     -0.90573    -11.13788      0.06603         0.000076      0.000178      0.000236
     -0.90622     -0.85475      0.98557         0.000378      0.000208      0.000102
     -1.47527      2.18625     18.77693         0.000131      0.000218     -0.000327
     -0.87626     -4.79561      3.58261         0.000484      0.002290     -0.000665
      0.36348     -3.17629     13.50206         0.000025      0.001068     -0.000602
     -2.73530     -1.35682      4.24871         0.000775     -0.001002      0.000076
      0.36084     -3.40904     19.30330        -0.000026      0.000900     -0.000594
      2.17847     -9.68826     14.32842        -0.000030      0.000155     -0.000371
      2.17420     -6.67254     18.57972         0.000234      0.000526     -0.000371
     -1.47318     -0.17030     19.40639         0.000314      0.000165     -0.000599
      0.35047     -7.33886     15.79702         0.000336      0.000634     -0.000805
     -0.89010     -8.45026      2.11488        -0.000027     -0.000405     -0.000304
     -0.91087      0.26811      3.42096        -0.000118     -0.001426     -0.001885
      0.93740     -7.23029      0.38408        -0.000227      0.000767      0.002045
     -0.88061     -7.28078      4.39756        -0.000078     -0.001176      0.002816
     -2.69830     -4.60343      1.72401        -0.001165      0.002683      0.001748
      2.17473     -8.93465     16.88573         0.000686      0.000915     -0.003696
      0.35602     -5.07787     17.14799        -0.000018      0.000660     -0.000560
     -1.46596     -3.04589     15.50620        -0.000170      0.000593     -0.001272
      0.35421     -1.18269     17.56343         0.000052     -0.000549      0.000071
     -1.46847      0.47387     15.59332        -0.000073      0.002085     -0.001554
 -----------------------------------------------------------------------------------
    total drift:                               -0.001901      0.013965     -0.000011
```

The stress that the unstrained cell keeps does work on any strain, which would favour one sign. So the strain energy is the energy less V₀ σ₀:ε, where ε is the whole strain of the relaxed cell. Together, the points are:

| misfit (%) | energy (meV/atom) | strain energy (meV/atom) | mean tension in the plane (GPa) | strain along the normal (%) | space group |
| --- | --- | --- | --- | --- | --- |
| -2.0 | 6.11 | 5.95 | -2.252 | 1.48 | P1 |
| 0.0 | 0.00 | 0.00 | 0.000 | 0.00 | P1 |
| 2.0 | 5.13 | 5.29 | 1.873 | -1.50 | P1 |

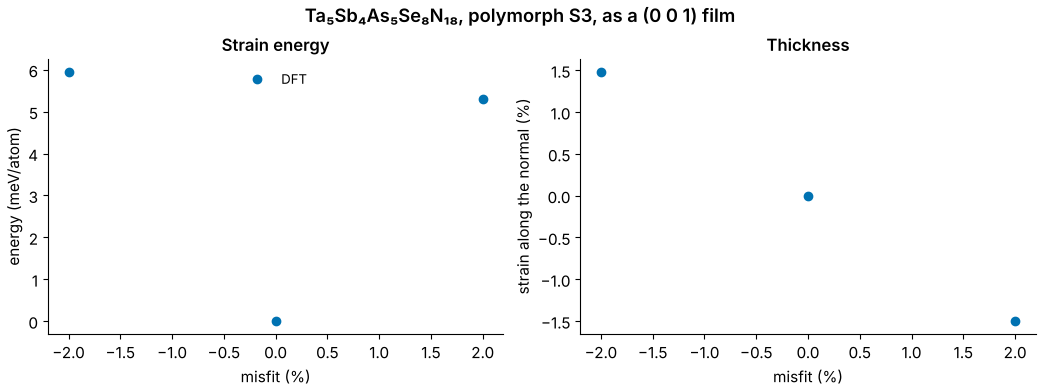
The strain energy of polymorph S3 when its (0 0 1) plane is stretched or squeezed equally in all directions (left), and its strain along the normal (right).

No elastic tensor was obtained for this structure, so its mechanical stability is untested.

Too few pressures are left for a fit.

### Runs that are left out

The relaxation at 0.75 GPa is left out, since its atoms were still moving when it stopped, with a force of 234 meV/Å. Its last point was:

```
DAV:  11    -0.715472083378E+03    0.13957E-06   -0.17767E-05 31236   0.233E-02
   1 F= -.71547208E+03 E0= -.71547208E+03  d E =0.000000E+00
  in kB       6.18832     5.90429     4.98710     0.01101    -0.02916    -0.07467
```

The last point's cell, positions and forces are:

```
  volume of cell :      835.44
      direct lattice vectors                 reciprocal lattice vectors
    -3.560845270 -0.001574092 -0.001390713    -0.280821637 -0.043747244  0.022478496
     1.776420747-11.431765943 -0.055647281     0.000034041 -0.087528232  0.011909473
     1.208454599  2.794701555 20.536102014    -0.000018925 -0.000240140  0.048728526

 POSITION                                       TOTAL-FORCE (eV/Angst)
 -----------------------------------------------------------------------------------
     -0.39769      0.99573      7.45319        -0.027003     -0.023689      0.031781
      1.78882     -6.05851     12.49989         0.002614     -0.028783     -0.068119
     -0.06879     -4.64933      9.41235        -0.064326      0.022213      0.055472
     -1.57555     -1.16890     16.29331         0.000181      0.000427      0.000777
     -1.08266     -2.32669      7.15874        -0.011149     -0.052187     -0.009811
      2.01959    -10.18263      6.54307         0.025591      0.021294     -0.028540
      1.98616     -4.64867     15.84967        -0.000649     -0.001681     -0.000964
      0.16952     -0.72431      9.96366         0.011093     -0.016464      0.004622
      0.20553     -2.85948     16.10731         0.001358     -0.003107      0.000663
      0.83117     -1.55960      9.70013        -0.012138      0.018844     -0.000627
     -0.33517     -9.39660      9.89879         0.066257      0.008127      0.224208
     -1.76233     -6.60446      7.61558        -0.037521     -0.093803      0.114035
      1.39648     -7.28695      8.37696         0.035517      0.091982     -0.110896
      0.08223     -9.43250     10.91470        -0.067604     -0.002454     -0.221107
     -1.48155     -3.33576      6.99020         0.005812      0.048125      0.002955
     -0.79181     -4.20507     10.10900         0.061648     -0.016998     -0.062580
      1.55933     -6.58870     11.56538         0.000322      0.024246      0.070095
      0.20361      0.79834     16.49534        -0.003285     -0.002907      0.003244
      0.20484     -0.52516     13.37266         0.002342     -0.002635     -0.006342
     -1.02136    -10.81606      0.04832         0.001322      0.005346      0.004172
     -1.01865     -0.82962      1.02671         0.001706     -0.005798     -0.002123
     -1.58202      2.27223     18.46889         0.001470      0.006004     -0.000985
     -0.96073     -4.69746      3.70477         0.002436     -0.001137     -0.002114
      0.21557     -3.04858     13.08987         0.001324     -0.000408      0.003965
     -2.81059     -1.46145      4.23182         0.000571     -0.007995      0.003042
      0.22767     -3.21087     18.96491         0.000240      0.002383     -0.000256
      1.98146     -9.29751     13.89042        -0.002043     -0.000019      0.001936
      1.98096     -6.40500     18.20757        -0.000400      0.000216     -0.001653
     -1.57918     -0.06297     19.10574         0.000609     -0.001355      0.001888
      0.19635     -7.00373     15.32767        -0.000477      0.001404      0.004057
     -0.97272     -8.30670      2.18553        -0.000296     -0.000823     -0.001505
     -1.03067      0.22822      3.48779        -0.000233      0.002652     -0.004173
      0.80902     -7.08075      0.45403        -0.000199     -0.006455     -0.005102
     -0.94673     -7.18585      4.49522        -0.001482      0.005178     -0.005316
      0.81954     -4.47093      1.82552        -0.002007      0.001488     -0.007287
      1.97764     -8.56104     16.46962         0.005495      0.009248     -0.001831
      0.20689     -4.85618     16.77248         0.001813      0.001254      0.002350
     -1.57490     -2.83765     15.10280         0.000689     -0.004400      0.003046
      0.20474     -1.06219     17.25452         0.000241      0.001082      0.004056
     -1.57611      0.60337     15.22950         0.000161      0.001590      0.004966
 -----------------------------------------------------------------------------------
    total drift:                               -0.003518     -0.009147     -0.007868
```

The relaxation at 2 GPa is left out, since its atoms were still moving when it stopped, with a force of 309 meV/Å. Its last point was:

```
DAV:  10    -0.715189584240E+03   -0.42794E-06   -0.46558E-06 22296   0.176E-02
   1 F= -.71518958E+03 E0= -.71518958E+03  d E =0.000000E+00
  in kB      18.17584    17.96185    18.04398    -0.36658    -0.03119     0.37513
```

The last point's cell, positions and forces are:

```
  volume of cell :      791.98
      direct lattice vectors                 reciprocal lattice vectors
    -3.542312389  0.001794757  0.040356047    -0.282097393 -0.044203404  0.019879194
     1.778329618-11.355451157 -0.014459895     0.000091149 -0.088064333  0.011917257
     0.969270957  2.663920293 19.678019407     0.000578598  0.000025941  0.050786111

 POSITION                                       TOTAL-FORCE (eV/Angst)
 -----------------------------------------------------------------------------------
     -1.52495      0.62259      7.11113         0.009259      0.021983     -0.010378
      1.70911     -6.03612     11.84172        -0.014039     -0.052479     -0.066093
     -0.34342     -4.81759      9.20976        -0.021224      0.022210      0.039135
     -1.59592     -1.18233     15.60730        -0.000860      0.001810      0.001332
     -1.83935     -3.18880      6.89215        -0.055311     -0.069990     -0.033043
      0.90558     -9.94931      6.68683        -0.016951     -0.022039      0.005398
     -1.59805     -4.65146     15.14912        -0.001078      0.002333     -0.001510
     -0.24812     -0.79287      9.30947         0.023927     -0.043322      0.014203
      0.17726     -2.86413     15.39964         0.004027      0.002098     -0.000630
      0.39885     -1.63717      9.03888        -0.024148      0.039571     -0.015325
     -0.78187     -9.39238      9.56113        -0.114439      0.037616     -0.132292
     -1.82566     -6.76310      7.66289        -0.221103     -0.167594      0.130695
      0.96955     -7.39315      8.12768         0.217659      0.174924     -0.133394
     -0.10543     -9.66528     10.37952         0.113895     -0.032194      0.131577
      1.03657     -4.03631      6.63348         0.062313      0.065659      0.040356
     -1.07945     -4.12246      9.63363         0.015434     -0.021521     -0.034653
      1.34028     -6.73664     11.07977         0.017563      0.049278      0.068874
      0.17494      0.77237     15.76301         0.000059      0.001011      0.002726
      0.14489     -0.58992     12.65171        -0.000515      0.001037     -0.003631
     -0.74677    -10.60550      0.19475        -0.005526     -0.002888      0.003192
     -0.74582     -0.70172      1.10611         0.002338     -0.006212     -0.004324
     -1.58416      2.26005     17.73340         0.002991      0.001906      0.002283
     -0.63363     -4.50695      3.75497        -0.001255     -0.002946     -0.004774
      0.16388     -3.09559     12.38216        -0.000174      0.000353      0.003163
     -2.48246     -1.30416      4.32453        -0.000649      0.020105      0.014139
      0.24268     -3.20482     18.25452        -0.001641     -0.004844     -0.001021
      1.91702     -9.27849     13.18797        -0.000466      0.006824     -0.000291
      1.96922     -6.37707     17.48436         0.001699     -0.001544     -0.000718
     -1.56941     -0.05838     18.40654         0.000139      0.001181      0.002271
      0.15832     -6.97733     14.61038         0.000196     -0.000039     -0.000220
     -0.67444     -8.13704      2.34205        -0.001526     -0.001986     -0.003543
     -0.71513      0.38143      3.54194         0.005949     -0.011524     -0.008437
      1.08113     -6.95689      0.56185        -0.002665      0.005367      0.003982
     -0.61336     -6.97128      4.62275        -0.000055     -0.005327     -0.007323
     -2.42652     -4.32576      1.89566        -0.000779      0.002018      0.000288
      1.94659     -8.51707     15.75212         0.000687      0.003353      0.002084
      0.18516     -4.84868     16.06282         0.001190     -0.001888      0.001066
     -1.60423     -2.83853     14.40720         0.001502     -0.006746     -0.001397
      0.18585     -1.07645     16.54946         0.001047     -0.000913      0.000873
     -1.61456      0.56650     14.51762         0.002531     -0.004641     -0.004640
 -----------------------------------------------------------------------------------
    total drift:                               -0.001945     -0.001891      0.006754
```

The relaxation at 4 GPa is left out, since its atoms were still moving when it stopped, with a force of 228 meV/Å. Its last point was:

```
DAV:   9    -0.714498389221E+03   -0.14102E-06   -0.95148E-06 27282   0.233E-02
   1 F= -.71449839E+03 E0= -.71449839E+03  d E =0.000000E+00
  in kB      37.66316    37.33234    37.55120     0.08027    -0.07358    -0.24350
```

The last point's cell, positions and forces are:

```
  volume of cell :      757.05
      direct lattice vectors                 reciprocal lattice vectors
    -3.511064779  0.011507410 -0.013025127    -0.285057641 -0.045736227  0.025300274
     1.793482032-11.237469280 -0.107259292    -0.000341160 -0.089168305  0.013185136
     1.251360458  2.838853825 19.230950915    -0.000194972 -0.000528307  0.052090184

 POSITION                                       TOTAL-FORCE (eV/Angst)
 -----------------------------------------------------------------------------------
     -1.30388      0.70135      6.91278         0.127119      0.152464     -0.052296
      1.87347     -5.88274     11.37658        -0.103247     -0.116179     -0.115289
     -0.34312     -4.57403      9.06936        -0.133490      0.170840      0.064243
     -1.31292     -1.01737     15.15425        -0.000382     -0.007782      0.001233
     -1.21045     -2.76222      6.67404        -0.037934     -0.090942     -0.009135
      1.15393     -9.70654      6.52286        -0.124466     -0.160004      0.049643
     -1.30443     -4.46627     14.63630        -0.000643     -0.002417      0.002591
     -0.02130     -0.60774      9.07331         0.020034     -0.033233     -0.014140
      0.45145     -2.69116     14.95748        -0.001993     -0.000032     -0.001179
      0.61044     -1.41317      8.67718        -0.016772      0.031960      0.010794
     -0.40191     -9.07673      9.12579         0.035376     -0.032438      0.048859
      0.72780     -6.41781      7.26843         0.137492     -0.101535      0.106106
      1.46833     -6.93229      7.89643        -0.136051      0.096654     -0.103741
      0.26700     -9.39423      9.93638        -0.038179      0.034653     -0.051435
     -1.75245     -3.70696      6.53148         0.028513      0.083432      0.017849
     -1.03532     -3.77534      9.36760         0.135005     -0.171007     -0.066991
      1.26704     -6.53880     10.73647         0.101732      0.119562      0.115339
      0.43970      0.91110     15.34638        -0.003207      0.002954     -0.001052
      0.46275     -0.43227     12.22653         0.000113      0.006252      0.004362
     -0.81612    -10.58070      0.11268         0.002080     -0.000352     -0.002615
     -0.86438     -0.81502      1.12438         0.001280     -0.000424      0.005066
     -1.35217      2.36679     17.30096        -0.001215      0.000149     -0.000236
     -0.62564     -4.62614      3.73565         0.000527     -0.001586     -0.001367
      0.48986     -2.92544     11.93600        -0.001758     -0.005173     -0.002840
     -2.65192     -1.36010      4.32315         0.002175      0.001078     -0.001389
      0.51182     -3.04920     17.79939         0.000126     -0.002903      0.003050
      2.23174     -9.00692     12.68362         0.000518     -0.001829      0.002147
      2.20119     -6.18808     17.03368        -0.001909      0.000470     -0.001041
     -1.33769      0.05948     17.97277        -0.000612      0.000497     -0.001564
      0.45268     -6.74062     14.09759         0.000268     -0.002862      0.000108
     -0.74625     -8.21344      2.24984         0.000523      0.002210      0.003688
     -0.87958      0.30273      3.52947        -0.002971      0.006160     -0.005803
      1.03641     -6.99691      0.53519         0.000906     -0.000379      0.001898
     -0.68651     -7.10225      4.54459         0.001582     -0.001282     -0.005286
     -2.37731     -4.38597      1.85247         0.001476     -0.003527      0.000146
      2.21444     -8.27552     15.26138        -0.004430      0.005459     -0.001659
      0.44867     -4.66785     15.59313         0.003286      0.003847     -0.001327
     -1.29755     -2.64380     13.92369         0.003990      0.005314      0.001025
      0.43779     -0.93671     16.13374        -0.000223      0.002750     -0.001401
     -1.31917      0.72160     14.06543         0.005361      0.009182      0.003642
 -----------------------------------------------------------------------------------
    total drift:                               -0.017961      0.001289      0.006351
```

### How far to trust it

These runs follow this polymorph alone, in its own cell and symmetry, so they would miss most transitions.

## Ideal strength of Ta5Sb4As5Se8N18, polymorph S3

The ideal strength is the highest stress that a perfect crystal bears before it gives way. A real one fails at its flaws far sooner, but the ideal strength sets the limit, and shows which bonds go first and whether shear or tension is the easier way to fail.

The settings and the unstrained structure are those of the elastic constants: VASP with plane waves up to 600 eV and r²SCAN+rVV10, in a cell of 40 atoms with a 12×4×2 k-mesh. In this calculation the cell at rest has no gap, so every cell's levels are filled by linear tetrahedra, whether or not its distortion opens one. There is no spin polarisation or spin–orbit coupling. A load is applied in steps, each to the last one's relaxed cell. One strain is imposed, and the other five and the atoms relax until those stresses match the unstrained cell's, to forces under 10 meV/Å, or 20 after eight points. A relaxation starts from a guess in the open learned potential PET-OMat, where that stays near the start. That guess could break a bond too soon, so where the stress falls by over 3% straight after its highest, the step is done again without it. So only the first peak is found, which may be a slip or a change of structure rather than a fracture. The first pull is across the most widely spaced planes. The shear slides the most widely spaced planes along their shortest repeat, in one sense only. The cell keeps whatever symmetry the load leaves it, so a weaker way of failing that breaks that symmetry, or needs a larger cell, would be missed. The numbers of k-points and of points in the Fourier grids stay as they were, so along a stretch the k-mesh gets finer and the grids coarser.

For each point the listings have VASP's last cycle, its energy in eV and its stress, and then the largest force. The stress is in kbar, in the order xx, yy, zz, xy, yz, zx, and is positive in compression. In the tables it is multiplied by −0.1 and resolved on the load. It is the true stress, and the strain is the engineering one. Normal stresses first have the finite basis's offset taken off, which is 0.151 GPa, with tension positive, times the unstrained volume over the cell's own. The unstrained cell keeps a stress of -0.021 -0.016 0.029 0.002 0.002 -0.002 GPa, with tension positive and in the order xx, yy, zz, yz, xz, xy. Indices are the conventional cell's, and Cartesian directions refer to the frame that has x along a and y in the plane of a and b. The unstrained cell's last point was:

```
DAV:  14    -0.715575650883E+03   -0.14064E-07   -0.12142E-07 12870   0.471E-03
   1 F= -.71557565E+03 E0= -.71557565E+03  d E =0.000000E+00
  in kB      -1.29845    -1.35100    -1.79829     0.02390    -0.02296    -0.02395
```

The last point's cell, and its atoms' positions in Å and forces in eV/Å, follow. The atoms are in the order 18 N, 5 As, 8 Se, 4 Sb and 5 Ta.

(This output is printed above, under “Compression and biaxial strain of Ta5Sb4As5Se8N18, polymorph S3”.)

### The pull across (0 0 1)

In Cartesian axes the pull is along (0.00, 0.00, 1.00). Each step adds a strain of 4% to the last cell.

Step 1:

```
point 1
DAV:  13    -0.714860998192E+03    0.11308E-05   -0.24312E-06 18510   0.157E-02
   1 F= -.71486100E+03 E0= -.71486100E+03  d E =0.000000E+00
  in kB     -23.92092   -24.88765   -64.81085     1.92693     2.13240    -5.03802
  largest force 4904.3 meV/Å
point 2
DAV:  16    -0.715485252923E+03   -0.11221E-05   -0.12494E-05 30735   0.218E-02
   1 F= -.71548525E+03 E0= -.71548525E+03  d E =0.000000E+00
  in kB      -0.85319    -0.00079    -8.37639     0.09555    -0.17705     0.44217
  largest force 348.9 meV/Å
point 3
DAV:  27    -0.715512396287E+03   -0.36003E-06   -0.15950E-06 17400   0.106E-02
   1 F= -.71551240E+03 E0= -.71551240E+03  d E =0.000000E+00
  in kB      -1.32682    -1.61559    -5.50118     0.21903    -0.18281     0.51139
  largest force 296.2 meV/Å
point 4
DAV:  10    -0.715522736197E+03    0.51714E-06   -0.89209E-06 24810   0.163E-02
   1 F= -.71552274E+03 E0= -.71552274E+03  d E =0.000000E+00
  in kB      -1.42592    -1.62240    -5.82575    -0.13786     0.34768    -0.16579
  largest force 243.4 meV/Å
point 5
DAV:   8    -0.715524378947E+03    0.15603E-05   -0.10669E-05 27465   0.237E-02
   1 F= -.71552438E+03 E0= -.71552438E+03  d E =0.000000E+00
  in kB      -1.75965    -2.06949    -6.24732     0.47466    -0.67784     0.41132
  largest force 415.0 meV/Å
point 6
DAV:   9    -0.715524557763E+03    0.83871E-06   -0.31891E-06 20385   0.137E-02
   1 F= -.71552456E+03 E0= -.71552456E+03  d E =0.000000E+00
  in kB      -1.05228    -0.85618    -4.95063    -0.30896     0.30960    -0.24108
  largest force 363.9 meV/Å
point 7
DAV:   8    -0.715526456236E+03   -0.15867E-05   -0.43517E-06 20340   0.174E-02
   1 F= -.71552646E+03 E0= -.71552646E+03  d E =0.000000E+00
  in kB      -1.28785    -1.33984    -5.35718    -0.12485     0.25279     0.07092
  largest force 258.6 meV/Å
point 8
DAV:   8    -0.715526696168E+03    0.24521E-06   -0.33310E-06 22095   0.170E-02
   1 F= -.71552670E+03 E0= -.71552670E+03  d E =0.000000E+00
  in kB      -1.33125    -1.48415    -5.22010     0.23045    -0.33644    -0.10240
  largest force 205.1 meV/Å
point 9
DAV:   7    -0.715527298917E+03   -0.90745E-06   -0.10102E-05 25905   0.212E-02
   1 F= -.71552730E+03 E0= -.71552730E+03  d E =0.000000E+00
  in kB      -1.53828    -1.66575    -5.62353     0.09976    -0.10471     0.15062
  largest force 147.4 meV/Å
point 10
DAV:   7    -0.715527460136E+03    0.11735E-05   -0.76358E-06 25470   0.192E-02
   1 F= -.71552746E+03 E0= -.71552746E+03  d E =0.000000E+00
  in kB      -1.32190    -1.33084    -5.22398     0.00315     0.07127     0.04682
  largest force 111.2 meV/Å
point 11
DAV:   7    -0.715527778989E+03   -0.27086E-06   -0.58352E-06 24105   0.155E-02
   1 F= -.71552778E+03 E0= -.71552778E+03  d E =0.000000E+00
  in kB      -1.27281    -1.28686    -5.12573    -0.07498     0.09390    -0.00314
  largest force 100.6 meV/Å
point 12
DAV:   7    -0.715528201485E+03   -0.91450E-06   -0.12437E-05 25890   0.287E-02
   1 F= -.71552820E+03 E0= -.71552820E+03  d E =0.000000E+00
  in kB      -1.36827    -1.58856    -5.39374     0.11071    -0.16647     0.03593
  largest force 130.8 meV/Å
point 13
DAV:   7    -0.715528393079E+03   -0.76558E-06   -0.60655E-06 24405   0.141E-02
   1 F= -.71552839E+03 E0= -.71552839E+03  d E =0.000000E+00
  in kB      -1.30934    -1.45993    -5.34148     0.05772    -0.05351     0.03263
  largest force 102.5 meV/Å
point 14
DAV:   7    -0.715528483522E+03    0.36817E-06   -0.98748E-06 25260   0.202E-02
   1 F= -.71552848E+03 E0= -.71552848E+03  d E =0.000000E+00
  in kB      -1.23094    -1.23543    -5.06042    -0.15206     0.27933    -0.04896
  largest force 180.2 meV/Å
point 15
DAV:   7    -0.715528523222E+03   -0.17133E-06   -0.54642E-06 23760   0.166E-02
   1 F= -.71552852E+03 E0= -.71552852E+03  d E =0.000000E+00
  in kB      -1.18882    -1.12640    -4.61442    -0.04226    -0.00875    -0.11574
  largest force 181.9 meV/Å
point 16
DAV:  22    -0.715528485298E+03    0.91518E-06   -0.90545E-06 28695   0.160E-02
   1 F= -.71552849E+03 E0= -.71552849E+03  d E =0.000000E+00
  in kB      -1.26227    -1.27991    -5.09351    -0.15292     0.28079    -0.04933
  largest force 181.2 meV/Å
point 17
DAV:   7    -0.715528750171E+03   -0.37914E-06   -0.77877E-06 25515   0.190E-02
   1 F= -.71552875E+03 E0= -.71552875E+03  d E =0.000000E+00
  in kB      -1.22203    -1.29498    -4.98338     0.00455    -0.01132    -0.02858
  largest force 14.2 meV/Å
```

The last point's cell, positions and forces are:

```
  volume of cell :      903.29
      direct lattice vectors                 reciprocal lattice vectors
    -3.572898720 -0.001312942  0.002476783    -0.279854664 -0.043536285  0.020376722
     1.783371615-11.458885417  0.010186153     0.000039395 -0.087252989  0.010577145
     1.190036009  2.674532730 22.058324563     0.000031405  0.000045180  0.045327186

 POSITION                                       TOTAL-FORCE (eV/Angst)
 -----------------------------------------------------------------------------------
     -1.20681      0.72008      7.84190         0.007854      0.010362     -0.005807
      1.92035     -6.26152     13.71633         0.000576      0.001012      0.000660
     -0.55222     -4.69459     10.39362         0.004597     -0.006648     -0.009948
     -1.48242     -1.29843     17.67873        -0.000246      0.000063      0.000190
     -0.93912     -2.69996      7.33492        -0.003010     -0.001310      0.001588
      0.99456    -10.21365      6.98364        -0.008055     -0.009436      0.006625
     -1.48302     -4.78516     17.27786        -0.000160     -0.000640      0.000818
      0.18148     -0.78154     10.73327        -0.001440      0.000841      0.001343
      0.30331     -2.99373     17.50386        -0.000031      0.000606     -0.000918
      0.68987     -1.47165     10.04820         0.000142     -0.000445     -0.001339
     -0.20237     -9.32551     11.07717         0.000758     -0.000670      0.000735
      0.83225     -6.72552      7.91047        -0.002318      0.000207      0.001044
      1.28861     -7.18500      8.79651         0.001457      0.000454     -0.000440
      0.14319     -9.55824     12.09254        -0.001609      0.000510     -0.000392
     -1.19712     -3.75585      7.18153         0.002338      0.001593     -0.000139
     -1.08065     -4.02863     11.08744        -0.004804      0.005865      0.009950
      1.48598     -6.61074     12.77033        -0.001138     -0.000913     -0.000416
      0.30408      0.67486     17.87197         0.000111     -0.001843     -0.002038
      0.30235     -0.66512     14.74469        -0.000425     -0.000488     -0.002206
      0.30370     -8.16427     22.05695        -0.001685     -0.001215      0.001888
     -0.88226     -0.81279      0.93501        -0.000613      0.000163     -0.000265
     -1.48035      2.15983     19.85917         0.000568      0.000498      0.001088
     -0.87123     -4.62966      3.59974        -0.000212      0.000424     -0.000935
      0.29999     -3.19915     14.48845         0.000328      0.000296     -0.000061
     -2.66878     -1.33570      4.24537        -0.000103     -0.003248      0.000444
      0.30715     -3.32600     20.37199        -0.000193     -0.000757      0.001017
      2.08696     -9.45601     15.32679         0.000523     -0.000184      0.000264
      2.09053     -6.53569     19.63999         0.000112      0.001260     -0.000466
     -1.48020     -0.17948     20.48741        -0.000634      0.000575     -0.001977
      0.30039     -7.15368     16.77100         0.000052      0.000418      0.000529
     -0.87886     -8.24449      2.12488        -0.000620     -0.000543      0.001317
     -0.88333      0.30268      3.39195        -0.000260     -0.001396     -0.000230
      0.90617     -7.04938      0.36911         0.000040     -0.002057     -0.001541
     -0.86975     -7.10615      4.43476        -0.000391      0.001680     -0.001176
     -2.65945     -4.42498      1.72224         0.000131     -0.002635     -0.000612
      2.08796     -8.70921     17.91319         0.003291      0.001086     -0.001499
      0.30456     -4.98709     18.19540         0.000672      0.003003     -0.000292
     -1.48400     -2.98302     16.50660         0.001444      0.002064      0.000563
      0.30479     -1.18461     18.63559         0.000386     -0.000567     -0.000027
     -1.48240      0.47336     16.60937         0.002567      0.002018      0.002661
 -----------------------------------------------------------------------------------
    total drift:                                0.007517      0.002068     -0.005055
```

Step 2:

```
point 1
DAV:  13    -0.714658021547E+03    0.17190E-05   -0.17525E-06 18570   0.136E-02
   1 F= -.71465802E+03 E0= -.71465802E+03  d E =0.000000E+00
  in kB     -22.09644   -24.17717   -72.65247     2.30395     1.97230    -3.19406
  largest force 5158.9 meV/Å
point 2
DAV:  16    -0.715376079073E+03   -0.13329E-05   -0.17215E-05 33705   0.200E-02
   1 F= -.71537608E+03 E0= -.71537608E+03  d E =0.000000E+00
  in kB      -0.73379    -0.24908   -10.62687     0.05154    -0.31333     0.38021
  largest force 448.4 meV/Å
point 3
DAV:  19    -0.715419086186E+03    0.12683E-05   -0.91559E-07 16440   0.164E-02
   1 F= -.71541909E+03 E0= -.71541909E+03  d E =0.000000E+00
  in kB      -1.11415    -0.89016    -7.64139     0.02218    -0.03499     0.06492
  largest force 133.9 meV/Å
point 4
DAV:  12    -0.715427902160E+03    0.78788E-06   -0.12282E-06 17925   0.146E-02
   1 F= -.71542790E+03 E0= -.71542790E+03  d E =0.000000E+00
  in kB      -1.43330    -1.91875    -6.82375     0.17203    -0.22801     0.02613
  largest force 196.1 meV/Å
point 5
DAV:  12    -0.715433808662E+03    0.92474E-06   -0.30257E-06 20790   0.145E-02
   1 F= -.71543381E+03 E0= -.71543381E+03  d E =0.000000E+00
  in kB      -1.43408    -1.63563    -6.04014     0.04853     0.00738    -0.07535
  largest force 90.4 meV/Å
point 6
DAV:  13    -0.715436399594E+03    0.60497E-06   -0.38959E-06 22485   0.110E-02
   1 F= -.71543640E+03 E0= -.71543640E+03  d E =0.000000E+00
  in kB      -1.31086    -1.41923    -5.81065     0.20522    -0.40261     0.31211
  largest force 495.0 meV/Å
point 7
DAV:   9    -0.715435700508E+03   -0.31285E-06   -0.10949E-05 27900   0.227E-02
   1 F= -.71543570E+03 E0= -.71543570E+03  d E =0.000000E+00
  in kB      -0.91779    -0.66430    -4.75838    -0.33277     0.52520    -0.31104
  largest force 771.3 meV/Å
point 8
DAV:   9    -0.715438086516E+03    0.19702E-05   -0.93133E-06 26955   0.219E-02
   1 F= -.71543809E+03 E0= -.71543809E+03  d E =0.000000E+00
  in kB      -1.25246    -1.22497    -5.62978    -0.09888     0.26653    -0.14348
  largest force 192.6 meV/Å
point 9
DAV:   8    -0.715439037276E+03   -0.80175E-06   -0.13703E-05 29400   0.247E-02
   1 F= -.71543904E+03 E0= -.71543904E+03  d E =0.000000E+00
  in kB      -1.32496    -1.46350    -5.80129     0.09830    -0.18538     0.07886
  largest force 154.2 meV/Å
point 10
DAV:   9    -0.715439380365E+03    0.92783E-07   -0.18047E-06 18090   0.124E-02
   1 F= -.71543938E+03 E0= -.71543938E+03  d E =0.000000E+00
  in kB      -1.24017    -1.30333    -5.56352     0.02866    -0.07112     0.03865
  largest force 116.2 meV/Å
point 11
DAV:  32    -0.715439401649E+03    0.76367E-06   -0.20154E-05 19470   0.347E-02
   1 F= -.71543940E+03 E0= -.71543940E+03  d E =0.000000E+00
  in kB      -1.84496    -1.86872    -6.10330     0.02958    -0.06687     0.03975
  largest force 114.5 meV/Å
point 12
DAV:  40    -0.715439080553E+03   -0.17256E-06   -0.10337E-05 28395   0.141E-02
   1 F= -.71543908E+03 E0= -.71543908E+03  d E =0.000000E+00
  in kB      -0.48650    -0.62513    -5.59016     0.01822    -0.01628    -0.02242
  largest force 15.0 meV/Å
point 13
DAV:  10    -0.715439669469E+03    0.21822E-06   -0.16841E-06 18555   0.182E-02
   1 F= -.71543967E+03 E0= -.71543967E+03  d E =0.000000E+00
  in kB      -1.37037    -1.37909    -5.43231     0.01992    -0.05344    -0.02256
  largest force 18.1 meV/Å
```

The last point's cell, positions and forces are:

```
  volume of cell :      938.92
      direct lattice vectors                 reciprocal lattice vectors
    -3.573122943 -0.001202889  0.004737389    -0.279826825 -0.043564530  0.019409414
     1.783829530-11.452099617  0.013293092     0.000042836 -0.087301788  0.010141541
     1.176155751  2.665326214 22.939054483     0.000057765  0.000059588  0.043583890

 POSITION                                       TOTAL-FORCE (eV/Angst)
 -----------------------------------------------------------------------------------
     -1.23779      0.70014      7.88724         0.001757      0.001439      0.008381
      1.93845     -6.24083     14.49764        -0.000747      0.001111      0.005673
     -0.60284     -4.74921     10.78422        -0.006109      0.006959     -0.005179
     -1.50557     -1.29114     18.50298         0.000292     -0.005080      0.001467
     -0.86036     -2.72744      7.38637        -0.002488     -0.002333      0.004432
      0.90987    -10.29683      6.97059        -0.002599     -0.001187     -0.004930
     -1.50649     -4.77729     18.10482        -0.000109      0.000768     -0.001751
      0.24076     -0.80858     11.08097         0.001765     -0.000982     -0.000958
      0.28004     -2.98662     18.32777        -0.000582      0.005941      0.001947
      0.68657     -1.48920     10.34483        -0.000812     -0.000024     -0.000410
     -0.13986     -9.36524     11.87459         0.004712      0.001991      0.003559
      0.81643     -6.75405      7.96894         0.001701      0.003983      0.004433
      1.24272     -7.18571      8.88343        -0.001796     -0.001399     -0.004038
      0.16874     -9.59646     12.90212        -0.002871     -0.005551     -0.003421
     -1.10525     -3.78207      7.20593         0.003971      0.000460     -0.000090
     -1.04991     -4.11800     11.56260         0.005758     -0.006268     -0.002830
      1.52825     -6.55648     13.52942         0.000452     -0.000737     -0.007816
      0.28116      0.68084     18.69218         0.000201      0.003351     -0.000626
      0.27573     -0.66628     15.56469         0.000137     -0.001413      0.009981
      0.28484     -8.14808     22.88442         0.000718      0.000962      0.003029
     -0.88677     -0.79161      0.88078        -0.000565     -0.009538     -0.000879
     -1.50134      2.16783     20.68243         0.000076      0.002522     -0.000540
     -0.88369     -4.60113      3.53746         0.001544     -0.003444      0.010913
      0.27327     -3.19796     15.31216        -0.000568      0.000935      0.001757
     -2.66899     -1.32659      4.18896        -0.000107      0.006134     -0.000157
      0.28311     -3.31607     21.19816        -0.000177     -0.004450     -0.004832
      2.06342     -9.44513     16.14989         0.000114      0.000054     -0.004149
      2.06927     -6.52533     20.46426         0.000011      0.001974      0.001217
     -1.50123     -0.17119     21.31035        -0.000117      0.001468      0.001049
      0.27800     -7.14275     17.59408         0.000280     -0.001164     -0.005206
     -0.88773     -8.22133      2.07321        -0.000101      0.001007      0.002083
     -0.88396      0.31682      3.34200        -0.001144      0.005764     -0.006296
      0.89578     -7.02971      0.31210        -0.000628      0.002823      0.003677
     -0.88110     -7.07486      4.37932        -0.000224     -0.007105      0.003752
     -2.67311     -4.40154      1.66020        -0.001586     -0.000362     -0.007721
      2.06609     -8.69703     18.73596        -0.000280      0.002305      0.005315
      0.28152     -4.97891     19.02044         0.000370      0.003663      0.005775
     -1.50806     -2.97629     17.33202        -0.000511      0.005745     -0.017201
      0.28236     -1.17705     19.45818         0.000186     -0.002906      0.006760
     -1.50597      0.47864     17.43071         0.000076     -0.007412     -0.006172
 -----------------------------------------------------------------------------------
    total drift:                               -0.007198      0.008647      0.007150
```

The table follows the longest of each kind of bond that the unstrained crystal has, which are the contacts within 1.2 times an atom's nearest distance and under 1 Å longer than the sum of the covalent radii, or else under 1.1 times that sum, counting only a cation's distances to anions. Together, the steps are:

| strain (%) | stress (GPa) | energy (meV/atom) | volume (Å³/atom) | space group | longest As–Se (Å) | longest Sb–Se (Å) | longest Ta–N (Å) | longest Ta–Se (Å) |
| --- | --- | --- | --- | --- | --- | --- | --- | --- |
| 0.00 | 0.029 | 0.00 | 21.773 | P1 | 3.348 | 2.914 | 2.197 | 2.779 |
| 4.00 | 0.353 | 1.17 | 22.582 | P1 | 3.354 | 2.920 | 2.198 | 2.776 |
| 8.16 | 0.403 | 3.40 | 23.473 | P1 | 3.354 | 2.919 | 2.199 | 2.775 |

In the relaxed steps the other five stresses stay within 0.018 GPa of the unstrained cell's. The first step's rise in stress over its strain is 8.1 GPa. The work of a step is the mean of stress times volume at its two ends, times its logarithmic strain, summed over the components. Up to step 2 that comes to 3.2 meV per atom, against a rise in energy of 3.4.

The stress was at its highest in the last relaxed step, and the steps ended there, so that stress, 0.40 GPa at a strain of 8.2%, is only a lower bound on this path's strength.

### The shear on (0 0 −1) along [1 0 0]

In Cartesian axes the plane's normal is (0.00, 0.00, -1.00), and the side that it faces slides along (-1.00, 0.00, 0.00). Each step adds a strain of 5.3% to the last cell.

Step 1:

```
point 1
DAV:  38    -0.715081757529E+03   -0.10106E-05   -0.13418E-06 15510   0.155E-02
   1 F= -.71508176E+03 E0= -.71508176E+03  d E =0.000000E+00
  in kB       0.08606     3.35959    -6.22085     3.31417     2.02405   -34.13184
  largest force 3169.1 meV/Å
point 2
DAV:  15    -0.715502099735E+03   -0.48136E-06   -0.24562E-06 19665   0.125E-02
   1 F= -.71550210E+03 E0= -.71550210E+03  d E =0.000000E+00
  in kB       0.09617     0.10042     0.16196    -0.42476    -0.47115    -7.16848
  largest force 372.1 meV/Å
point 3
DAV:  15    -0.715539971072E+03    0.19709E-05   -0.18637E-05 35775   0.279E-02
   1 F= -.71553997E+03 E0= -.71553997E+03  d E =0.000000E+00
  in kB      -1.12249    -1.13256    -1.47381     0.12004    -0.17495    -3.39445
  largest force 71.7 meV/Å
point 4
DAV:  11    -0.715550316426E+03    0.88900E-06   -0.13991E-05 30240   0.241E-02
   1 F= -.71555032E+03 E0= -.71555032E+03  d E =0.000000E+00
  in kB      -1.56832    -1.69606    -2.13773     0.21169     0.02591    -1.18379
  largest force 116.9 meV/Å
point 5
DAV:   9    -0.715553226368E+03    0.50942E-06   -0.41650E-06 20985   0.171E-02
   1 F= -.71555323E+03 E0= -.71555323E+03  d E =0.000000E+00
  in kB      -1.53300    -1.74995    -2.18892    -0.07691    -0.09805    -1.19882
  largest force 50.4 meV/Å
point 6
DAV:   9    -0.715553866633E+03   -0.59736E-07   -0.48359E-06 20520   0.194E-02
   1 F= -.71555387E+03 E0= -.71555387E+03  d E =0.000000E+00
  in kB      -1.22373    -1.38406    -1.89881     0.09244     0.03800    -1.42531
  largest force 34.0 meV/Å
point 7
DAV:   8    -0.715554990047E+03   -0.80578E-06   -0.82803E-06 25410   0.214E-02
   1 F= -.71555499E+03 E0= -.71555499E+03  d E =0.000000E+00
  in kB      -1.24264    -1.28335    -1.74899    -0.00632     0.02688    -1.45028
  largest force 32.7 meV/Å
point 8
DAV:   9    -0.715555414125E+03   -0.34647E-06   -0.12606E-06 18165   0.186E-02
   1 F= -.71555541E+03 E0= -.71555541E+03  d E =0.000000E+00
  in kB      -1.30755    -1.33318    -1.80079     0.04260     0.03481    -1.38517
  largest force 40.0 meV/Å
point 9
DAV:   8    -0.715555686989E+03   -0.34006E-06   -0.50579E-06 22740   0.192E-02
   1 F= -.71555569E+03 E0= -.71555569E+03  d E =0.000000E+00
  in kB      -1.33134    -1.39603    -1.83760     0.06202     0.02024    -1.22677
  largest force 32.9 meV/Å
point 10
DAV:   8    -0.715555946987E+03   -0.14854E-06   -0.50576E-06 22365   0.146E-02
   1 F= -.71555595E+03 E0= -.71555595E+03  d E =0.000000E+00
  in kB      -1.33057    -1.39693    -1.79154     0.04447     0.01050    -1.25618
  largest force 29.5 meV/Å
point 11
DAV:   7    -0.715555993647E+03    0.77991E-06   -0.67038E-06 22995   0.150E-02
   1 F= -.71555599E+03 E0= -.71555599E+03  d E =0.000000E+00
  in kB      -1.27640    -1.33434    -1.84978     0.03216     0.01147    -1.24657
  largest force 18.1 meV/Å
```

The last point's cell, positions and forces are:

```
  volume of cell :      872.37
      direct lattice vectors                 reciprocal lattice vectors
    -3.575037982 -0.001847215 -0.000223517    -0.279697159 -0.043385435  0.036282024
     1.782732652-11.484729209  0.009792468     0.000044294 -0.087055891  0.010998496
     2.339161987  2.685026432 21.243246864    -0.000002963  0.000039674  0.047069095

 POSITION                                       TOTAL-FORCE (eV/Angst)
 -----------------------------------------------------------------------------------
     -0.79526      0.68846      7.62769         0.003117      0.009519     -0.000289
     -0.74482     -6.29149     13.03250         0.000839      0.001027      0.003058
      0.18206     -4.67271     10.05124        -0.001002      0.001075      0.001798
     -0.47476     -1.30463     16.93002        -0.001173     -0.001999      0.002236
     -0.70359     -2.73482      7.25719        -0.000115     -0.002201     -0.000611
      1.47659    -10.15219      6.89527        -0.003247     -0.011087      0.000717
     -0.47522     -4.79811     16.52662        -0.001195     -0.001718      0.001582
      0.65886     -0.67944     10.36565         0.002601     -0.002101      0.001051
      1.31032     -3.00361     16.75948         0.000546      0.001511     -0.003227
      1.20861     -1.41705      9.76743        -0.002277      0.002809     -0.000942
      0.36037     -9.32302     10.50280         0.007039     -0.005045      0.012569
      1.27601     -6.78079      7.81404         0.009903     -0.009543      0.011580
      1.86056     -7.20515      8.64042        -0.008311      0.009799     -0.012730
      0.89724     -9.50398     11.44290        -0.005787      0.005649     -0.013496
     -0.98698     -3.78534      7.11104         0.000204      0.002158      0.000274
     -0.39414     -3.93377     10.62237         0.001243      0.000477     -0.002105
      2.29142     -6.67713     12.15808        -0.000260     -0.000797     -0.004104
      1.31206      0.67168     17.12783        -0.000596     -0.000838     -0.001390
      1.31147     -0.66284     14.00397         0.000664     -0.000021      0.000665
     -1.02018    -10.87440      0.05317         0.000385     -0.000815      0.002668
     -1.01313     -0.82382      0.98649         0.000344     -0.002988     -0.001555
     -0.47024      2.15871     19.10496        -0.000926      0.000211      0.000618
     -0.99577     -4.66039      3.63469         0.000664      0.001168     -0.000871
      1.30359     -3.19674     13.74706        -0.000711     -0.000110      0.000637
     -2.78858     -1.36606      4.27311        -0.000597     -0.002034     -0.000281
      1.33030     -3.33880     19.61892         0.000093      0.000067      0.000495
      3.09295     -9.48205     14.58621        -0.001530      0.002138     -0.000918
      3.10072     -6.55373     18.88901        -0.001694      0.000551     -0.000786
     -0.47361     -0.18134     19.73551         0.000337      0.000542      0.001202
      1.30736     -7.17598     16.02820         0.001722     -0.000793      0.002647
     -1.00162     -8.28322      2.16705         0.000944      0.001078      0.002173
     -1.00430      0.28216      3.44210         0.000921      0.000534      0.001858
      0.78521     -7.08240      0.41673         0.001450     -0.001086     -0.001636
     -0.99296     -7.13634      4.46927         0.003561      0.002866     -0.002560
      0.79200     -4.45541      1.75836        -0.000152     -0.002320     -0.003687
      3.09585     -8.73546     17.16719        -0.003966     -0.001786     -0.002384
      1.31402     -5.00142     17.44488        -0.001461     -0.000440      0.001135
     -0.47743     -2.99221     15.76220         0.000215     -0.000866      0.003460
      1.31334     -1.18867     17.88711        -0.004359      0.003143     -0.002835
     -0.47598      0.47087     15.86485         0.002567      0.002266      0.003983
 -----------------------------------------------------------------------------------
    total drift:                                0.003937     -0.006709     -0.005007
```

Step 2:

```
point 1
DAV:  26    -0.715004703743E+03   -0.38170E-06   -0.26068E-06 18045   0.185E-02
   1 F= -.71500470E+03 E0= -.71500470E+03  d E =0.000000E+00
  in kB      -2.15931     3.84742    -6.52777     3.39895     1.80213   -36.70155
  largest force 3630.8 meV/Å
point 2
DAV:  13    -0.715450576042E+03    0.10907E-05   -0.55548E-06 23460   0.256E-02
   1 F= -.71545058E+03 E0= -.71545058E+03  d E =0.000000E+00
  in kB       0.20759     0.05769     0.73098    -0.48876    -0.47044    -7.94298
  largest force 346.1 meV/Å
point 3
DAV:  12    -0.715490504132E+03   -0.87988E-07   -0.11211E-05 29340   0.215E-02
   1 F= -.71549050E+03 E0= -.71549050E+03  d E =0.000000E+00
  in kB      -1.01868    -1.14717    -1.12505     0.06557    -0.21679    -4.30215
  largest force 70.6 meV/Å
point 4
DAV:  12    -0.715503413252E+03    0.14829E-05   -0.55359E-06 22095   0.174E-02
   1 F= -.71550341E+03 E0= -.71550341E+03  d E =0.000000E+00
  in kB      -1.63884    -1.82594    -2.10880     0.24620    -0.01771    -1.54918
  largest force 133.4 meV/Å
point 5
DAV:  10    -0.715507152807E+03    0.82691E-06   -0.43297E-06 20565   0.152E-02
   1 F= -.71550715E+03 E0= -.71550715E+03  d E =0.000000E+00
  in kB      -1.52444    -1.84589    -2.16153    -0.15142    -0.13352    -0.93942
  largest force 63.0 meV/Å
point 6
DAV:  10    -0.715510851500E+03   -0.82007E-06   -0.55321E-06 23040   0.165E-02
   1 F= -.71551085E+03 E0= -.71551085E+03  d E =0.000000E+00
  in kB      -1.31175    -1.59546    -2.08793     0.06124     0.00363    -1.43599
  largest force 45.9 meV/Å
point 7
DAV:  11    -0.715514893312E+03   -0.72284E-06   -0.27003E-06 19530   0.140E-02
   1 F= -.71551489E+03 E0= -.71551489E+03  d E =0.000000E+00
  in kB      -1.10780    -1.16754    -1.67920    -0.02878     0.08390    -1.92780
  largest force 95.8 meV/Å
point 8
DAV:  11    -0.715520125272E+03   -0.91692E-06   -0.31920E-06 20985   0.135E-02
   1 F= -.71552013E+03 E0= -.71552013E+03  d E =0.000000E+00
  in kB      -1.16083    -1.16153    -1.56843     0.00146     0.09643    -1.88208
  largest force 90.5 meV/Å
point 9
DAV:  12    -0.715526935153E+03    0.82437E-07   -0.20349E-06 19575   0.161E-02
   1 F= -.71552694E+03 E0= -.71552694E+03  d E =0.000000E+00
  in kB      -1.40536    -1.46140    -1.65998     0.01439    -0.06697    -1.10585
  largest force 118.1 meV/Å
point 10
DAV:  11    -0.715531474680E+03   -0.15802E-05   -0.84359E-06 26700   0.169E-02
   1 F= -.71553147E+03 E0= -.71553147E+03  d E =0.000000E+00
  in kB      -1.58165    -1.69967    -1.98727    -0.02294    -0.13069    -0.55348
  largest force 124.0 meV/Å
point 11
DAV:  11    -0.715535938165E+03    0.22562E-06   -0.46182E-06 24075   0.166E-02
   1 F= -.71553594E+03 E0= -.71553594E+03  d E =0.000000E+00
  in kB      -1.37591    -1.47712    -1.84132    -0.00949    -0.07914    -0.14586
  largest force 75.1 meV/Å
point 12
DAV:  11    -0.715540742688E+03    0.41644E-06   -0.43235E-06 22845   0.129E-02
   1 F= -.71554074E+03 E0= -.71554074E+03  d E =0.000000E+00
  in kB      -1.49983    -1.60973    -2.07189    -0.09613    -0.11613     0.03568
  largest force 92.5 meV/Å
point 13
DAV:  11    -0.715543778529E+03    0.74792E-06   -0.23441E-06 19980   0.144E-02
   1 F= -.71554378E+03 E0= -.71554378E+03  d E =0.000000E+00
  in kB      -1.27842    -1.13250    -1.76282     0.03490     0.03870     0.14003
  largest force 170.0 meV/Å
point 14
DAV:  10    -0.715545161384E+03   -0.46561E-06   -0.13170E-05 29700   0.205E-02
   1 F= -.71554516E+03 E0= -.71554516E+03  d E =0.000000E+00
  in kB      -1.33362    -1.44924    -2.21669     0.04101     0.05992    -0.18637
  largest force 171.9 meV/Å
point 15
DAV:   9    -0.715545946237E+03    0.39471E-06   -0.87383E-06 27435   0.203E-02
   1 F= -.71554595E+03 E0= -.71554595E+03  d E =0.000000E+00
  in kB      -1.26954    -1.31642    -1.62705     0.09326     0.06676     0.14755
  largest force 147.0 meV/Å
point 16
DAV:   9    -0.715547496427E+03    0.64114E-06   -0.39127E-06 20505   0.174E-02
   1 F= -.71554750E+03 E0= -.71554750E+03  d E =0.000000E+00
  in kB      -1.36083    -1.41382    -1.69653    -0.06078    -0.15227     0.18174
  largest force 58.4 meV/Å
point 17
DAV:  21    -0.715547496955E+03    0.56076E-06   -0.40143E-06 21450   0.141E-02
   1 F= -.71554750E+03 E0= -.71554750E+03  d E =0.000000E+00
  in kB      -1.38942    -1.44162    -1.69719    -0.06262    -0.14304     0.17957
  largest force 58.5 meV/Å
point 18
DAV:   9    -0.715548034824E+03   -0.12004E-05   -0.15628E-06 17730   0.180E-02
   1 F= -.71554803E+03 E0= -.71554803E+03  d E =0.000000E+00
  in kB      -1.21818    -1.30752    -1.91728     0.04470    -0.02254     0.04023
  largest force 15.8 meV/Å
```

The last point's cell, positions and forces are:

```
  volume of cell :      878.09
      direct lattice vectors                 reciprocal lattice vectors
    -3.574794582 -0.001695701 -0.000212861    -0.279718963 -0.042999660  0.050501796
     1.783436973-11.481571104  0.102124798     0.000040659 -0.086998814  0.010226830
     3.471835195  2.513702699 21.370061666    -0.000002981  0.000415328  0.046746067

 POSITION                                       TOTAL-FORCE (eV/Angst)
 -----------------------------------------------------------------------------------
     -0.20033      0.75752      7.61840         0.002296     -0.005834     -0.002341
      0.08103     -6.41193     13.22528         0.001960      0.003944     -0.000452
      1.18535     -4.84795     10.14826        -0.001834      0.003523     -0.002616
      0.27940     -1.40333     17.08033        -0.002340     -0.006973     -0.002411
      0.59798     -3.21185      7.25326        -0.004705     -0.002849      0.005372
      2.00129    -10.11547      6.90853        -0.002801      0.006948      0.004850
      0.27842     -4.89888     16.70316        -0.003331     -0.003486      0.001374
      1.73181     -0.91928     10.35918        -0.000951      0.000757     -0.005836
      2.06585     -3.10308     16.92210         0.001577      0.001323     -0.002075
     -1.30135     -1.62420      9.71383         0.000921      0.001846      0.006564
      1.48078     -9.60925     10.76756         0.005791      0.007787      0.000097
     -0.94730     -7.01455      8.11789         0.001742      0.011545      0.002067
     -0.36883     -7.50907      8.90850        -0.003447     -0.010012     -0.004525
      1.93596     -9.71302     11.76078        -0.006929     -0.009691     -0.000686
      0.32881     -4.22254      6.91945         0.005255      0.003658     -0.004706
      0.59135     -4.12245     10.71849         0.000959     -0.003354      0.002238
      3.17699     -6.77568     12.30749        -0.003559     -0.003884      0.000539
      2.06666      0.57424     17.26248         0.000303     -0.006452     -0.008311
      2.06752     -0.78296     14.14732        -0.000706     -0.000975      0.001852
     -1.40843    -10.75856      0.12655        -0.001948     -0.000096     -0.000433
     -1.40368     -0.70621      0.97317        -0.002190      0.002317     -0.000728
      0.27866      2.07883     19.22461         0.002113     -0.002783      0.000641
     -1.41641     -4.52902      3.67079        -0.000022      0.003765     -0.005343
      2.06348     -3.32085     13.91044         0.002473     -0.000246      0.000853
      0.38349     -1.28133      4.22025        -0.000080     -0.007546     -0.006745
      2.05856     -3.41684     19.78627        -0.000582      0.001532      0.002202
      3.85220     -9.59677     14.80241         0.000570      0.000272     -0.000801
      3.85162     -6.63507     19.07856        -0.001049      0.000139      0.000315
      0.28015     -0.25626     19.87659        -0.001884      0.000688      0.000081
      2.06180     -7.27967     16.22182         0.000647     -0.001610      0.001782
     -1.41501     -8.16329      2.22766        -0.001191      0.003953      0.003491
     -1.40512      0.38647      3.43061        -0.001067      0.005098      0.002469
      0.37159     -6.97232      0.46816         0.000554     -0.003904     -0.005938
     -1.41570     -7.00037      4.52176         0.001034      0.004307      0.007552
      0.37087     -4.33501      1.79233        -0.000288     -0.007133     -0.003888
      3.84987     -8.82974     17.37512         0.006473     -0.001155     -0.003819
      2.06574     -5.09529     17.62308         0.001668      0.001651     -0.001154
      0.27842     -3.09954     15.92450         0.001475      0.002164      0.002409
      2.06675     -1.27963     18.03636         0.000958      0.002874      0.002522
      0.28065      0.36298     16.00008         0.002134      0.007889      0.013536
 -----------------------------------------------------------------------------------
    total drift:                                0.009701      0.003699      0.004079
```

The table follows the longest of each kind of bond that the unstrained crystal has, which are the contacts within 1.2 times an atom's nearest distance and under 1 Å longer than the sum of the covalent radii, or else under 1.1 times that sum, counting only a cation's distances to anions. Together, the steps are:

| strain (%) | stress (GPa) | energy (meV/atom) | volume (Å³/atom) | space group | longest As–Se (Å) | longest Sb–Se (Å) | longest Ta–N (Å) | longest Ta–Se (Å) |
| --- | --- | --- | --- | --- | --- | --- | --- | --- |
| 0.00 | 0.002 | 0.00 | 21.773 | P1 | 3.348 | 2.914 | 2.197 | 2.779 |
| 5.33 | 0.125 | 0.49 | 21.809 | P1 | 3.344 | 2.916 | 2.198 | 2.779 |
| 10.67 | -0.004 | 0.69 | 21.952 | P1 | 3.339 | 2.916 | 2.199 | 2.778 |

In the relaxed steps the other five stresses stay within 0.013 GPa of the unstrained cell's. The first step's rise in stress over its strain is 2.3 GPa. The work of a step is the mean of stress times volume at its two ends, times its logarithmic strain, summed over the components. Up to step 1 that comes to 0.5 meV per atom, against a rise in energy of 0.5.

The highest stress is 0.12 GPa, at step 1, so the peak lies at a strain between 0.0 and 10.7%. If the curve bends downwards, no step rises by more than the one before it, so the peak is at most 2 × 0.125 − 0.002 = 0.25 GPa. The strength is then 0.12 to 0.25 GPa. At step 2 the bond that has stretched most in proportion, which need not be the longest, is Sb–Se, from 2.91 Å at rest to 2.92.

### All the loads

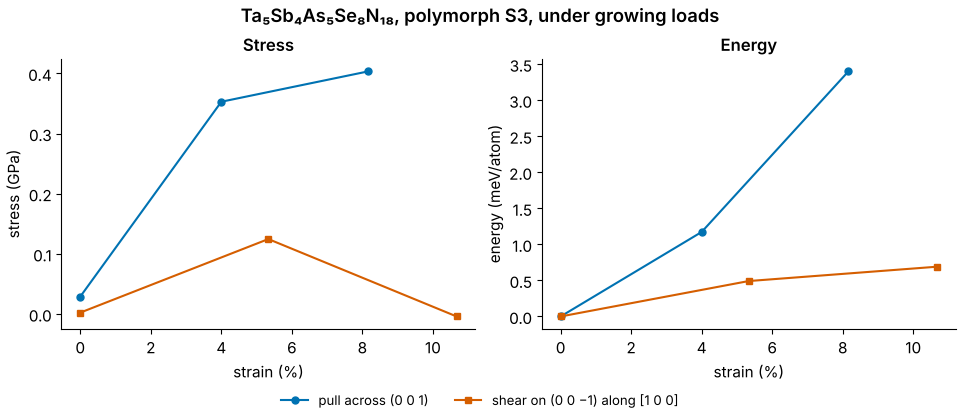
The stress (left) and the energy (right) of polymorph S3 along each load, with the other strains and the atoms relaxed at every step. A curve's peak, which lies near its highest point, is its ideal strength. A curve that ends without a peak gives only a lower bound on its strength.

No elastic tensor was obtained for this structure, so its mechanical stability is untested. These strengths are for a perfect crystal at 0 K, with its symmetry kept, and along these loads alone. The weakest direction may be another, and vibrations and flaws would lower them all. Their ranges come from the steps' size alone, and leave out the k-mesh and the functional's error.

## Optical properties of Ta5Sb4As5Se8N18 in polymorph S3

It is one ordered structure, in space group P1.

#### Set-up

The cell has 40 atoms, and these vectors in Å, which fix the axes x, y and z and all fractional coordinates: a₁ = (3.5757, -0.0004, 0.0004); a₂ = (-1.7878, 11.4896, 0.0023); a₃ = (-1.2081, -2.7072, 21.2873). The ground state is that of r²SCAN+rVV10 in VASP, at 600 eV on a 9×3×2 mesh, with 338 valence electrons.

```
       N       E                     dE             d eps       ncg     rms          rms(c)
DAV:   1    -0.716277204516E+03   -0.71628E+03   -0.13753E+01 20624   0.227E+01    0.753E+01
DAV:   2    -0.715616626687E+03    0.66058E+00   -0.25319E+00 21536   0.139E+01    0.521E+01
DAV:   3    -0.717110399894E+03   -0.14938E+01   -0.63671E+00 21344   0.203E+01    0.912E+00
DAV:   4    -0.715514994907E+03    0.15954E+01   -0.18687E+00 22032   0.121E+01    0.102E+00
DAV:   5    -0.715603681205E+03   -0.88686E-01   -0.53017E-01 22320   0.317E+00    0.209E+00
DAV:   6    -0.715609615239E+03   -0.59340E-02   -0.10932E-01 22712   0.138E+00    0.202E+00
DAV:   7    -0.715605358899E+03    0.42563E-02   -0.18089E-02 21800   0.105E+00    0.596E-01
DAV:   8    -0.715604441750E+03    0.91715E-03   -0.15483E-02 21144   0.678E-01    0.355E-01
DAV:   9    -0.715604496111E+03   -0.54361E-04   -0.49940E-03 21648   0.355E-01    0.252E-01
DAV:  10    -0.715604634910E+03   -0.13880E-03   -0.12372E-03 21376   0.188E-01    0.708E-02
DAV:  11    -0.715604636494E+03   -0.15845E-05   -0.39195E-04 15312   0.107E-01    0.930E-02
DAV:  12    -0.715604646112E+03   -0.96181E-05   -0.12631E-04 11968   0.778E-02    0.838E-02
DAV:  13    -0.715604654781E+03   -0.86686E-05   -0.69002E-05 11504   0.586E-02
   1 F= -.71560465E+03 E0= -.71559739E+03  d E =-.145374E-01
```

Its density was then held while many empty bands were found on other meshes. ε₂ is the sum of the squared dipoles of all the vertical transitions at each energy, broadened by Gaussians of 0.2 eV, and ε₁ follows from it by the Kramers–Kronig relation. This treats electrons and holes as independent, so it has no excitons, no local fields and no transitions that need a phonon. These are the optical run's main settings.

```
ENCUT = 600
NBANDS = 416
ISMEAR = 0
SIGMA = 0.2
METAGGA = R2SCAN
LUSE_VDW = True
BPARAM = 11.95
CPARAM = 0.0093
ICHARG = 11
LOPTICS = True
OMEGAMAX = 120
NEDOS = 12001
CSHIFT = 0.01
```

#### Convergence

Bands cross the Fermi level, so there is no gap, and the free electrons screen light with a plasma energy ωp, which their velocities at the Fermi level set. The run has no spin. Magnetic order or a larger cell, which it doesn't allow, could open a gap. A run is complete up to its top band's lowest level, measured from the Fermi level, and VASP rounds the number of bands up to suit its processors.

On the 6×2×2 mesh VASP gives this tensor of ωp², in eV²:

```
 plasma frequency squared (from intraband transitions)
       0.623      -0.014       0.000
      -0.014       0.032       0.000
       0.000       0.000       0.000
```

On the 7×2×2 mesh VASP gives this tensor of ωp², in eV²:

```
 plasma frequency squared (from intraband transitions)
       1.281       0.008       0.000
       0.008       0.032       0.000
       0.000       0.000       0.000
```

On the 7×3×2 mesh VASP gives this tensor of ωp², in eV²:

```
 plasma frequency squared (from intraband transitions)
       1.266      -0.000       0.000
      -0.000       0.061       0.000
       0.000       0.000       0.000
```

| Mesh | Distinct points | Bands | Complete to (eV) | ωp² along x (eV²) | Along y | Along z |
| --- | --- | --- | --- | --- | --- | --- |
| 6×2×2 | 16 | 416 | 21.68 | 0.62 | 0.03 | 0.00 |
| 7×2×2 | 16 | 416 | 21.81 | 1.28 | 0.03 | 0.00 |
| 7×3×2 | 22 | 416 | 21.74 | 1.27 | 0.06 | 0.00 |

A metal's sums are rough, so the meshes are averaged. The free electrons add −ωp² / (ω (ω + iγ)) to the tensor, with an assumed damping γ of 0.1 eV. VASP's mean ωp² is 0.366 eV², whose root is 0.61 eV. That is rough, and its filling is smeared by 0.2 eV. The calculation of the carriers, which interpolates the bands to a far denser mesh, gave principal plasma energies of under 0.01, 0.249 and 2.116 eV. Those are used from here on, along their own axes: under 0.01 eV along (0.00, 0.00, 1.00), 0.249 eV along (0.00, 1.00, 0.00) and 2.116 eV along (1.00, 0.00, 0.00).

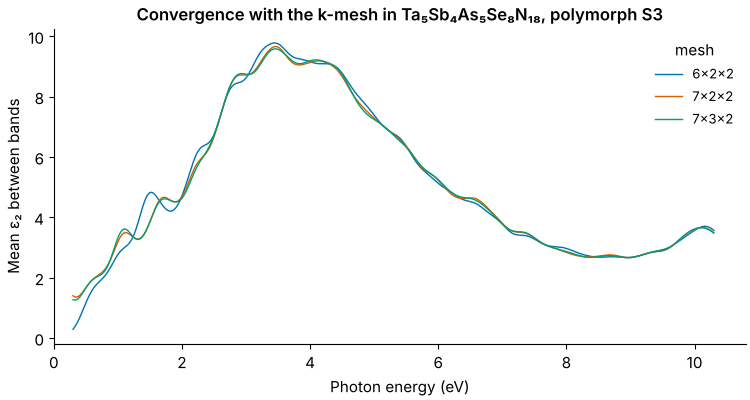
The mean ε₂ of transitions between bands on each k-mesh, as calculated, with no shift and no further smoothing.

#### The spectrum

 These are rows of VASP's imaginary part, every 0.1 eV and then every 0.5, on the 7×3×2 mesh, which has only the transitions between bands.

```
  frequency dependent IMAGINARY DIELECTRIC FUNCTION (independent particle, no local field effects) density-density
     E(ev)      X         Y         Z
    0.100000    2.481870    0.494186    0.247243
    0.200000    2.993472    0.804821    0.379394
    0.300000    2.269048    1.038008    0.508159
    0.400000    2.023803    1.293551    0.720006
    0.500000    2.698322    1.427808    0.857014
    0.600000    3.660402    1.351712    0.778297
    0.700000    4.353358    1.211265    0.604540
    0.800000    4.948385    1.203222    0.556196
    0.900000    6.018472    1.371185    0.716172
    1.000000    7.371157    1.590689    0.999356
    1.100000    7.743256    1.812147    1.289365
    1.200000    6.684811    2.153520    1.526461
    1.300000    5.434921    2.678418    1.694218
    1.400000    5.066327    3.295769    1.868176
    1.500000    5.494869    3.919991    2.153962
    1.600000    6.032500    4.511604    2.514438
    1.700000    6.041033    4.914071    2.856449
    1.800000    5.514958    5.076258    3.142193
    1.900000    4.924155    5.276334    3.336060
    2.000000    4.703939    5.658672    3.539342
    2.100000    5.028250    6.003206    4.041910
    2.200000    5.556988    6.086086    4.935127
    2.300000    5.765871    6.018254    5.947879
    2.400000    5.803273    6.122275    6.796428
    2.500000    6.237748    6.500742    7.410689
    2.600000    7.131262    7.089332    7.890965
    2.700000    7.974810    7.866871    8.341434
    2.800000    8.340869    8.652277    8.692617
    2.900000    8.352355    9.130790    8.785341
    3.000000    8.350019    9.213869    8.673303
    3.100000    8.403987    9.220372    8.676945
    3.200000    8.449571    9.552018    8.964170
    3.300000    8.531853   10.132810    9.300627
    3.400000    8.673604   10.607825    9.366311
    3.500000    8.747209   10.842989    9.110101
    3.600000    8.768218   10.775043    8.720798
    3.700000    8.909667   10.351078    8.411586
    3.800000    9.155434    9.834164    8.312221
    3.900000    9.323722    9.623815    8.391528
    4.000000    9.254033    9.800335    8.511579
    4.100000    8.973405   10.077408    8.605217
    4.200000    8.767838   10.146872    8.623375
    4.300000    8.859048    9.983534    8.473201
    4.400000    9.051788    9.742206    8.152093
    4.500000    8.946237    9.501402    7.745907
    4.600000    8.433016    9.262093    7.344338
    4.700000    7.806111    8.994881    7.026189
    4.800000    7.357681    8.625077    6.874033
    4.900000    7.055733    8.151573    6.977199
    5.000000    6.751678    7.678461    7.297097
    5.100000    6.433777    7.280089    7.592321
    5.200000    6.171986    6.971560    7.639024
    5.300000    5.998212    6.734729    7.452667
    5.400000    5.866815    6.511536    7.220267
    5.500000    5.691996    6.242688    7.042583
    5.600000    5.454584    5.912131    6.836842
    5.700000    5.251080    5.596235    6.518149
    5.800000    5.149066    5.424901    6.145599
    5.900000    5.065104    5.405504    5.795506
    6.000000    4.894601    5.395679    5.454409
    6.100000    4.672473    5.279960    5.141814
    6.200000    4.493038    5.088662    4.930509
    6.300000    4.370861    4.941067    4.825983
    6.400000    4.274968    4.921263    4.774387
    6.500000    4.173885    4.979541    4.727150
    6.600000    4.043809    4.949988    4.657978
    6.700000    3.909625    4.745856    4.555880
    6.800000    3.823274    4.445936    4.386870
    6.900000    3.793111    4.132978    4.100765
    7.000000    3.785809    3.839501    3.725985
    7.100000    3.818243    3.607464    3.393637
    7.200000    3.944803    3.454475    3.197984
    7.300000    4.072657    3.365304    3.116389
    7.400000    3.997491    3.312656    3.070199
    7.500000    3.715290    3.258946    2.999347
    7.600000    3.408919    3.199969    2.909102
    7.700000    3.173477    3.172137    2.835729
    7.800000    2.988152    3.179229    2.796878
    7.900000    2.821218    3.173950    2.795575
    8.000000    2.670445    3.131386    2.805729
    8.100000    2.557978    3.062284    2.779168
    8.200000    2.499073    2.980202    2.716060
    8.300000    2.472488    2.918831    2.665608
    8.400000    2.455519    2.906990    2.661824
    8.500000    2.456526    2.918307    2.713667
    8.600000    2.472489    2.899690    2.802705
    8.700000    2.484100    2.838913    2.867691
    8.800000    2.488517    2.772319    2.850967
    8.900000    2.494387    2.744630    2.773293
    9.000000    2.494214    2.777416    2.731566
    9.100000    2.474813    2.843657    2.801521
    9.200000    2.454237    2.884957    2.967323
    9.300000    2.468292    2.866289    3.146822
    9.400000    2.530525    2.812596    3.254792
    9.500000    2.632455    2.795283    3.285550
    9.600000    2.764536    2.867374    3.337979
    9.700000    2.911628    3.030904    3.491206
    9.800000    3.040352    3.262937    3.703496
    9.900000    3.104190    3.522340    3.887258
   10.000000    3.083398    3.746575    4.017892
   10.100000    3.002694    3.869857    4.101906
   10.200000    2.888826    3.845872    4.103007
   10.300000    2.757280    3.682569    3.995530
   10.500000    2.528467    3.182156    3.635337
   11.000000    1.983726    1.941283    2.308916
   11.500000    1.601991    1.413339    1.686390
   12.000000    1.711057    1.531758    1.808297
   12.500000    2.102087    1.799662    1.879291
   13.000000    1.583511    1.398332    1.375920
   13.500000    1.041113    0.974349    1.047851
   14.000000    0.943919    0.862263    0.913831
   14.500000    0.888278    0.779254    0.817766
   15.000000    0.818156    0.679954    0.751291
   15.500000    0.785287    0.635965    0.687399
   16.000000    0.698760    0.608795    0.617305
   16.500000    0.649140    0.594929    0.567760
   17.000000    0.614675    0.582962    0.561426
   17.500000    0.602736    0.581448    0.513709
   18.000000    0.593573    0.557524    0.482505
   18.500000    0.549424    0.514557    0.460126
   19.000000    0.497234    0.478363    0.447528
   19.500000    0.449784    0.451295    0.424036
   20.000000    0.417761    0.421894    0.407468
   20.500000    0.388371    0.393113    0.381024
   21.000000    0.356816    0.375356    0.364029
   21.500000    0.346083    0.370121    0.338423
```

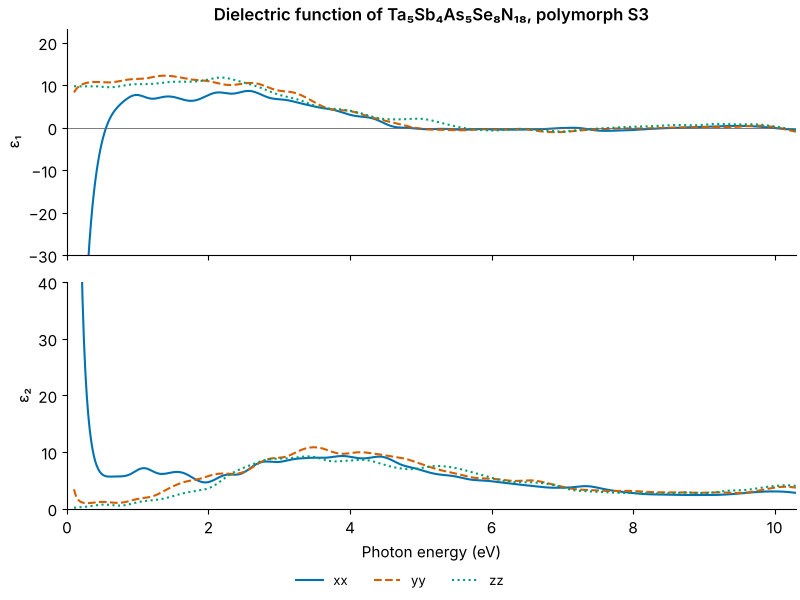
The real (top) and imaginary (bottom) diagonal parts of the dielectric tensor from independent transitions in r²SCAN+rVV10, with the free electrons' term. It is drawn from 0.1 eV, with the scales cut.

The table gives the tensor that results, in the axes above, each value as a mean over 0.02 eV. The complex index is n + ik = √ε, the absorption coefficient is α = 4πk/λ, and the reflectance face on is |(√ε − 1)/(√ε + 1)|². In the table n, k and α are those of the mean of the tensor's diagonal, and R is the mean over its three principal polarisations.

| Energy (eV) | ε₁ xx | ε₁ yy | ε₁ zz | ε₂ xx | ε₂ yy | ε₂ zz | n | k | α (1/µm) | R (%) |
| --- | --- | --- | --- | --- | --- | --- | --- | --- | --- | --- |
| 0.2 | -75.89 | 10.06 | 9.72 | 47.05 | 1.19 | 0.28 | 1.735 | 4.660 | 9.45 | 47.6 |
| 0.3 | -31.52 | 10.62 | 9.75 | 16.71 | 0.99 | 0.40 | 1.298 | 2.324 | 7.07 | 46.7 |
| 0.4 | -12.58 | 10.77 | 9.74 | 8.38 | 1.12 | 0.59 | 1.860 | 0.904 | 3.66 | 43.5 |
| 0.5 | -3.03 | 10.69 | 9.62 | 6.04 | 1.21 | 0.73 | 2.460 | 0.541 | 2.74 | 34.2 |
| 0.6 | 1.94 | 10.65 | 9.52 | 5.67 | 1.14 | 0.68 | 2.752 | 0.453 | 2.76 | 27.3 |
| 0.7 | 4.55 | 10.82 | 9.62 | 5.69 | 1.04 | 0.57 | 2.916 | 0.417 | 2.96 | 27.0 |
| 0.8 | 6.19 | 11.14 | 9.90 | 5.74 | 1.13 | 0.60 | 3.040 | 0.409 | 3.32 | 27.7 |
| 0.9 | 7.34 | 11.39 | 10.15 | 6.13 | 1.42 | 0.84 | 3.135 | 0.446 | 4.07 | 28.7 |
| 1.0 | 7.69 | 11.48 | 10.24 | 6.85 | 1.73 | 1.15 | 3.172 | 0.511 | 5.18 | 29.4 |
| 1.1 | 7.22 | 11.58 | 10.24 | 7.15 | 1.92 | 1.36 | 3.160 | 0.550 | 6.13 | 29.6 |
| 1.2 | 6.82 | 11.86 | 10.30 | 6.69 | 2.16 | 1.48 | 3.155 | 0.546 | 6.64 | 29.4 |
| 1.3 | 7.02 | 12.15 | 10.46 | 6.19 | 2.66 | 1.63 | 3.190 | 0.547 | 7.21 | 29.5 |
| 1.4 | 7.33 | 12.24 | 10.66 | 6.20 | 3.33 | 1.89 | 3.229 | 0.589 | 8.36 | 29.9 |
| 1.5 | 7.24 | 12.09 | 10.80 | 6.44 | 3.96 | 2.25 | 3.236 | 0.652 | 9.91 | 30.3 |
| 1.6 | 6.81 | 11.82 | 10.81 | 6.46 | 4.48 | 2.61 | 3.211 | 0.703 | 11.40 | 30.2 |
| 1.7 | 6.39 | 11.49 | 10.81 | 6.02 | 4.85 | 2.87 | 3.175 | 0.721 | 12.43 | 29.9 |
| 1.8 | 6.38 | 11.26 | 10.86 | 5.30 | 5.08 | 3.09 | 3.163 | 0.709 | 12.94 | 29.4 |
| 1.9 | 6.91 | 11.14 | 11.01 | 4.74 | 5.37 | 3.29 | 3.190 | 0.700 | 13.48 | 29.4 |
| 2.0 | 7.69 | 10.95 | 11.33 | 4.71 | 5.77 | 3.61 | 3.242 | 0.724 | 14.68 | 30.0 |
| 2.1 | 8.23 | 10.59 | 11.69 | 5.22 | 6.10 | 4.24 | 3.285 | 0.789 | 16.79 | 30.9 |
| 2.2 | 8.24 | 10.22 | 11.79 | 5.83 | 6.21 | 5.14 | 3.292 | 0.870 | 19.39 | 31.4 |
| 2.3 | 8.01 | 10.04 | 11.52 | 6.03 | 6.16 | 6.02 | 3.274 | 0.927 | 21.61 | 31.5 |
| 2.4 | 8.14 | 10.15 | 11.08 | 6.02 | 6.18 | 6.71 | 3.274 | 0.963 | 23.42 | 31.7 |
| 2.5 | 8.54 | 10.40 | 10.62 | 6.40 | 6.49 | 7.25 | 3.300 | 1.018 | 25.79 | 32.4 |
| 2.6 | 8.61 | 10.54 | 10.15 | 7.24 | 7.13 | 7.74 | 3.317 | 1.111 | 29.28 | 33.2 |
| 2.7 | 8.11 | 10.33 | 9.62 | 8.02 | 7.93 | 8.21 | 3.294 | 1.223 | 33.46 | 33.9 |
| 2.8 | 7.38 | 9.78 | 8.99 | 8.33 | 8.58 | 8.59 | 3.232 | 1.315 | 37.33 | 34.2 |
| 2.9 | 6.88 | 9.14 | 8.31 | 8.27 | 8.89 | 8.79 | 3.160 | 1.369 | 40.25 | 34.1 |
| 3.0 | 6.68 | 8.71 | 7.73 | 8.26 | 9.00 | 8.83 | 3.109 | 1.399 | 42.54 | 34.0 |
| 3.1 | 6.51 | 8.52 | 7.29 | 8.48 | 9.22 | 8.86 | 3.083 | 1.436 | 45.12 | 34.2 |
| 3.2 | 6.16 | 8.28 | 6.90 | 8.75 | 9.72 | 8.98 | 3.058 | 1.496 | 48.51 | 34.6 |
| 3.3 | 5.74 | 7.72 | 6.43 | 8.89 | 10.32 | 9.15 | 3.014 | 1.568 | 52.44 | 35.1 |
| 3.4 | 5.36 | 6.89 | 5.81 | 8.96 | 10.72 | 9.25 | 2.949 | 1.636 | 56.37 | 35.4 |
| 3.5 | 4.97 | 5.97 | 5.15 | 9.00 | 10.85 | 9.12 | 2.864 | 1.686 | 59.80 | 35.5 |
| 3.6 | 4.65 | 5.10 | 4.68 | 8.98 | 10.67 | 8.77 | 2.778 | 1.706 | 62.23 | 35.3 |
| 3.7 | 4.41 | 4.47 | 4.49 | 9.05 | 10.26 | 8.45 | 2.714 | 1.705 | 63.95 | 34.9 |
| 3.8 | 4.06 | 4.18 | 4.42 | 9.22 | 9.85 | 8.35 | 2.673 | 1.710 | 65.87 | 34.8 |
| 3.9 | 3.54 | 4.09 | 4.27 | 9.30 | 9.70 | 8.41 | 2.639 | 1.731 | 68.43 | 35.0 |
| 4.0 | 3.03 | 3.91 | 4.01 | 9.17 | 9.80 | 8.51 | 2.599 | 1.762 | 71.45 | 35.3 |
| 4.1 | 2.71 | 3.50 | 3.65 | 8.96 | 9.95 | 8.60 | 2.552 | 1.796 | 74.65 | 35.6 |
| 4.2 | 2.54 | 2.96 | 3.17 | 8.89 | 9.94 | 8.61 | 2.498 | 1.831 | 77.93 | 35.9 |
| 4.3 | 2.28 | 2.46 | 2.65 | 9.04 | 9.80 | 8.43 | 2.437 | 1.865 | 81.28 | 36.2 |
| 4.4 | 1.71 | 2.03 | 2.25 | 9.20 | 9.62 | 8.09 | 2.365 | 1.896 | 84.57 | 36.5 |
| 4.5 | 0.93 | 1.63 | 2.03 | 9.05 | 9.42 | 7.71 | 2.279 | 1.914 | 87.30 | 36.7 |
| 4.6 | 0.30 | 1.26 | 1.95 | 8.51 | 9.22 | 7.38 | 2.194 | 1.908 | 88.97 | 36.6 |
| 4.7 | 0.04 | 0.86 | 1.96 | 7.90 | 9.03 | 7.14 | 2.125 | 1.888 | 89.93 | 36.3 |
| 4.8 | -0.03 | 0.41 | 2.02 | 7.47 | 8.75 | 7.00 | 2.072 | 1.868 | 90.90 | 36.0 |
| 4.9 | -0.14 | 0.03 | 2.10 | 7.18 | 8.35 | 7.00 | 2.025 | 1.855 | 92.10 | 35.9 |
| 5.0 | -0.30 | -0.23 | 2.09 | 6.84 | 7.91 | 7.17 | 1.981 | 1.844 | 93.46 | 35.9 |
| 5.1 | -0.36 | -0.39 | 1.89 | 6.46 | 7.48 | 7.39 | 1.937 | 1.835 | 94.86 | 35.9 |
| 5.2 | -0.31 | -0.47 | 1.52 | 6.17 | 7.08 | 7.53 | 1.895 | 1.828 | 96.32 | 35.7 |
| 5.3 | -0.27 | -0.50 | 1.08 | 5.99 | 6.75 | 7.52 | 1.852 | 1.823 | 97.94 | 35.6 |
| 5.4 | -0.31 | -0.54 | 0.66 | 5.87 | 6.48 | 7.38 | 1.805 | 1.822 | 99.72 | 35.7 |
| 5.5 | -0.43 | -0.60 | 0.28 | 5.68 | 6.20 | 7.16 | 1.747 | 1.817 | 101.27 | 35.7 |
| 5.6 | -0.48 | -0.61 | -0.05 | 5.40 | 5.88 | 6.87 | 1.685 | 1.795 | 101.89 | 35.5 |
| 5.7 | -0.42 | -0.53 | -0.30 | 5.15 | 5.59 | 6.52 | 1.636 | 1.759 | 101.60 | 34.8 |
| 5.8 | -0.33 | -0.39 | -0.47 | 5.03 | 5.42 | 6.18 | 1.606 | 1.725 | 101.43 | 34.2 |
| 5.9 | -0.34 | -0.31 | -0.60 | 4.97 | 5.35 | 5.83 | 1.579 | 1.705 | 101.97 | 33.9 |
| 6.0 | -0.40 | -0.33 | -0.66 | 4.85 | 5.29 | 5.47 | 1.543 | 1.686 | 102.53 | 33.7 |
| 6.1 | -0.43 | -0.38 | -0.61 | 4.69 | 5.18 | 5.13 | 1.508 | 1.657 | 102.47 | 33.2 |
| 6.2 | -0.44 | -0.38 | -0.50 | 4.55 | 5.02 | 4.87 | 1.483 | 1.624 | 102.08 | 32.6 |
| 6.3 | -0.46 | -0.32 | -0.37 | 4.41 | 4.92 | 4.73 | 1.469 | 1.594 | 101.80 | 32.0 |
| 6.4 | -0.45 | -0.28 | -0.29 | 4.25 | 4.93 | 4.68 | 1.465 | 1.577 | 102.27 | 31.6 |
| 6.5 | -0.42 | -0.37 | -0.30 | 4.12 | 5.00 | 4.67 | 1.457 | 1.578 | 103.95 | 31.6 |
| 6.6 | -0.40 | -0.62 | -0.40 | 3.99 | 4.97 | 4.63 | 1.429 | 1.586 | 106.11 | 32.0 |
| 6.7 | -0.35 | -0.86 | -0.54 | 3.85 | 4.77 | 4.54 | 1.386 | 1.583 | 107.48 | 32.3 |
| 6.8 | -0.26 | -1.00 | -0.70 | 3.74 | 4.48 | 4.38 | 1.341 | 1.565 | 107.87 | 32.2 |
| 6.9 | -0.15 | -1.04 | -0.85 | 3.70 | 4.18 | 4.12 | 1.299 | 1.540 | 107.66 | 32.1 |
| 7.0 | -0.08 | -1.02 | -0.90 | 3.71 | 3.88 | 3.76 | 1.260 | 1.501 | 106.53 | 31.6 |
| 7.1 | -0.03 | -0.91 | -0.79 | 3.75 | 3.61 | 3.41 | 1.238 | 1.451 | 104.41 | 30.6 |
| 7.2 | -0.03 | -0.74 | -0.57 | 3.86 | 3.43 | 3.20 | 1.240 | 1.410 | 102.86 | 29.5 |
| 7.3 | -0.20 | -0.58 | -0.39 | 3.98 | 3.34 | 3.11 | 1.247 | 1.394 | 103.14 | 28.8 |
| 7.4 | -0.47 | -0.48 | -0.29 | 3.93 | 3.29 | 3.06 | 1.233 | 1.390 | 104.24 | 28.7 |
| 7.5 | -0.67 | -0.41 | -0.21 | 3.71 | 3.23 | 2.98 | 1.205 | 1.373 | 104.35 | 28.4 |
| 7.6 | -0.74 | -0.33 | -0.12 | 3.45 | 3.16 | 2.90 | 1.183 | 1.339 | 103.16 | 27.8 |
| 7.7 | -0.71 | -0.23 | -0.01 | 3.22 | 3.13 | 2.84 | 1.175 | 1.304 | 101.75 | 26.9 |
| 7.8 | -0.66 | -0.17 | 0.08 | 3.05 | 3.15 | 2.81 | 1.176 | 1.277 | 100.97 | 26.2 |
| 7.9 | -0.61 | -0.17 | 0.17 | 2.90 | 3.17 | 2.79 | 1.174 | 1.258 | 100.70 | 25.7 |
| 8.0 | -0.53 | -0.20 | 0.22 | 2.76 | 3.13 | 2.79 | 1.168 | 1.238 | 100.38 | 25.2 |
| 8.1 | -0.43 | -0.20 | 0.26 | 2.64 | 3.05 | 2.76 | 1.161 | 1.214 | 99.63 | 24.6 |
| 8.2 | -0.32 | -0.16 | 0.31 | 2.57 | 2.97 | 2.72 | 1.161 | 1.185 | 98.52 | 23.7 |
| 8.3 | -0.22 | -0.10 | 0.39 | 2.52 | 2.91 | 2.69 | 1.168 | 1.159 | 97.50 | 22.9 |
| 8.4 | -0.14 | -0.03 | 0.48 | 2.50 | 2.90 | 2.67 | 1.182 | 1.138 | 96.91 | 22.1 |
| 8.5 | -0.08 | 0.00 | 0.58 | 2.49 | 2.90 | 2.70 | 1.198 | 1.126 | 96.98 | 21.6 |
| 8.6 | -0.04 | 0.01 | 0.65 | 2.47 | 2.90 | 2.79 | 1.211 | 1.122 | 97.83 | 21.5 |
| 8.7 | 0.02 | 0.01 | 0.63 | 2.44 | 2.88 | 2.87 | 1.215 | 1.122 | 98.93 | 21.4 |
| 8.8 | 0.08 | 0.04 | 0.57 | 2.42 | 2.83 | 2.87 | 1.214 | 1.115 | 99.44 | 21.2 |
| 8.9 | 0.14 | 0.09 | 0.58 | 2.42 | 2.81 | 2.79 | 1.217 | 1.099 | 99.14 | 20.6 |
| 9.0 | 0.19 | 0.14 | 0.70 | 2.42 | 2.83 | 2.76 | 1.232 | 1.084 | 98.84 | 20.1 |
| 9.1 | 0.25 | 0.15 | 0.83 | 2.42 | 2.87 | 2.82 | 1.255 | 1.079 | 99.48 | 19.9 |
| 9.2 | 0.31 | 0.13 | 0.90 | 2.45 | 2.89 | 2.98 | 1.276 | 1.086 | 101.22 | 20.0 |
| 9.3 | 0.38 | 0.11 | 0.88 | 2.50 | 2.86 | 3.13 | 1.289 | 1.098 | 103.52 | 20.3 |
| 9.4 | 0.41 | 0.15 | 0.80 | 2.58 | 2.81 | 3.22 | 1.296 | 1.108 | 105.52 | 20.4 |
| 9.5 | 0.43 | 0.24 | 0.76 | 2.68 | 2.79 | 3.25 | 1.308 | 1.111 | 106.98 | 20.4 |
| 9.6 | 0.41 | 0.37 | 0.79 | 2.79 | 2.85 | 3.32 | 1.334 | 1.121 | 109.10 | 20.5 |
| 9.7 | 0.33 | 0.46 | 0.80 | 2.91 | 3.02 | 3.49 | 1.363 | 1.152 | 113.21 | 21.2 |
| 9.8 | 0.22 | 0.46 | 0.71 | 2.99 | 3.25 | 3.70 | 1.381 | 1.201 | 119.26 | 22.4 |
| 9.9 | 0.08 | 0.35 | 0.53 | 3.04 | 3.50 | 3.88 | 1.380 | 1.258 | 126.28 | 24.0 |
| 10.0 | -0.08 | 0.13 | 0.31 | 3.06 | 3.72 | 4.01 | 1.363 | 1.319 | 133.66 | 25.7 |
| 10.1 | -0.25 | -0.20 | 0.04 | 3.03 | 3.86 | 4.11 | 1.329 | 1.379 | 141.21 | 27.5 |
| 10.2 | -0.41 | -0.59 | -0.30 | 2.94 | 3.86 | 4.13 | 1.272 | 1.432 | 148.08 | 29.5 |
| 10.5 | -0.64 | -1.39 | -1.14 | 2.54 | 3.17 | 3.64 | 1.057 | 1.475 | 157.00 | 33.9 |
| 11.0 | -0.63 | -1.40 | -1.36 | 1.96 | 1.95 | 2.30 | 0.784 | 1.320 | 147.15 | 36.2 |
| 11.5 | -0.38 | -0.75 | -0.78 | 1.61 | 1.41 | 1.68 | 0.726 | 1.079 | 125.76 | 30.1 |
| 12.0 | 0.04 | -0.25 | -0.51 | 1.74 | 1.54 | 1.81 | 0.858 | 0.988 | 120.20 | 22.7 |
| 12.5 | -0.22 | -0.51 | -0.65 | 2.12 | 1.82 | 1.88 | 0.876 | 1.108 | 140.32 | 26.4 |
| 13.0 | -0.92 | -0.84 | -0.86 | 1.61 | 1.39 | 1.38 | 0.644 | 1.135 | 149.52 | 35.5 |
| 13.5 | -0.56 | -0.62 | -0.69 | 1.04 | 0.97 | 1.03 | 0.532 | 0.952 | 130.20 | 34.6 |
| 14.0 | -0.33 | -0.41 | -0.44 | 0.94 | 0.86 | 0.92 | 0.545 | 0.833 | 118.13 | 29.3 |
| 14.5 | -0.24 | -0.29 | -0.34 | 0.87 | 0.78 | 0.82 | 0.540 | 0.763 | 112.13 | 27.0 |
| 15.0 | -0.13 | -0.19 | -0.23 | 0.80 | 0.69 | 0.76 | 0.542 | 0.690 | 104.95 | 24.2 |
| 15.5 | -0.07 | -0.06 | -0.15 | 0.77 | 0.63 | 0.68 | 0.550 | 0.630 | 98.97 | 21.5 |
| 16.0 | -0.02 | 0.02 | -0.06 | 0.70 | 0.61 | 0.62 | 0.557 | 0.576 | 93.48 | 19.2 |
| 16.5 | 0.06 | 0.08 | 0.02 | 0.65 | 0.59 | 0.58 | 0.576 | 0.526 | 88.02 | 16.6 |
| 17.0 | 0.10 | 0.14 | 0.07 | 0.62 | 0.59 | 0.56 | 0.592 | 0.497 | 85.69 | 14.9 |
| 17.5 | 0.15 | 0.16 | 0.11 | 0.61 | 0.58 | 0.52 | 0.603 | 0.472 | 83.70 | 13.7 |
| 18.0 | 0.17 | 0.17 | 0.16 | 0.61 | 0.55 | 0.48 | 0.607 | 0.450 | 82.04 | 12.8 |
| 18.5 | 0.16 | 0.19 | 0.22 | 0.55 | 0.51 | 0.46 | 0.605 | 0.420 | 78.79 | 12.1 |
| 19.0 | 0.19 | 0.23 | 0.24 | 0.50 | 0.47 | 0.45 | 0.609 | 0.389 | 74.86 | 11.1 |
| 19.5 | 0.20 | 0.25 | 0.27 | 0.45 | 0.45 | 0.42 | 0.610 | 0.362 | 71.55 | 10.4 |
| 20.0 | 0.25 | 0.27 | 0.29 | 0.42 | 0.43 | 0.41 | 0.620 | 0.337 | 68.31 | 9.4 |
| 20.5 | 0.27 | 0.30 | 0.32 | 0.39 | 0.39 | 0.38 | 0.625 | 0.309 | 64.21 | 8.6 |
| 21.0 | 0.31 | 0.33 | 0.35 | 0.35 | 0.37 | 0.36 | 0.640 | 0.284 | 60.47 | 7.6 |
| 21.5 | 0.34 | 0.34 | 0.36 | 0.35 | 0.37 | 0.34 | 0.650 | 0.271 | 59.07 | 7.0 |

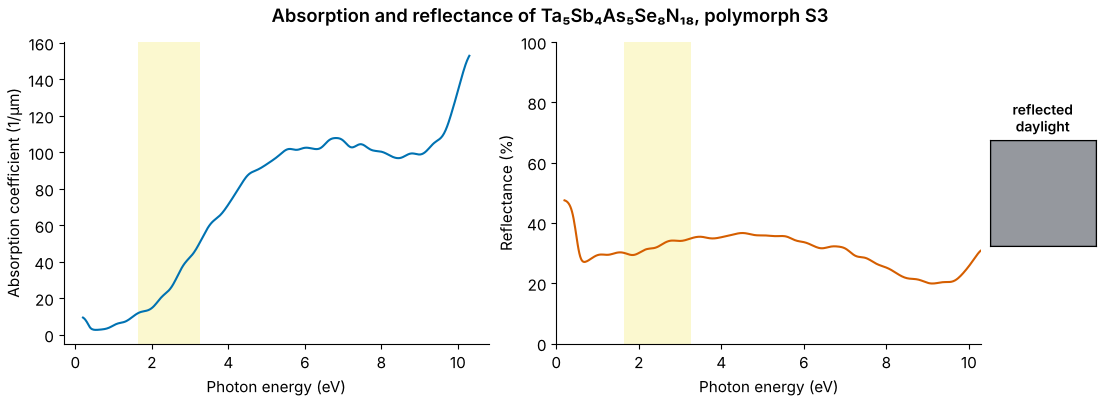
The absorption coefficient of the mean permittivity (left), and the reflectance face on as a mean over polarisations, smoothed by 0.05 eV (middle). Yellow marks the visible range. The square is the colour of reflected daylight.

Reflected daylight has the CIELAB coordinates L* 63, a* 0, b* -3, which is grey.

These are the most prominent peaks of the mean ε₂ between bands below 10 eV, after smoothing by 0.1 eV.

| Energy (eV) | ε₂ |
| --- | --- |
| 3.46 | 9.58 |

#### Energy loss and films

A fast electron loses energy in proportion to −Im(1/ε), which peaks at a plasmon, where ε₁ passes through zero. A peak at which ε₁ stays far from zero comes from transitions between bands, and the main plasmon can lie above the range shown. Local fields, which are left out, move such peaks.

A free-standing film of thickness d passes the share |(1 − r²) e^(iδ) / (1 − r² e^(2iδ))|² of the light, with r = (√ε − 1)/(√ε + 1) and δ = 2π √ε d/λ. The table gives it in %, for the mean permittivity.

| Wavelength (nm) | 5 nm | 20 nm | 50 nm |
| --- | --- | --- | --- |
| 193 | 52.2 | 12.0 | 0.6 |
| 248 | 46.6 | 10.8 | 0.7 |
| 355 | 48.4 | 14.1 | 2.9 |
| 405 | 54.1 | 17.7 | 6.1 |
| 486 | 63.3 | 23.5 | 12.4 |
| 589 | 73.9 | 32.6 | 17.7 |
| 656 | 79.0 | 39.2 | 20.4 |
| 1064 | 89.2 | 59.4 | 30.9 |
| 1550 | 94.5 | 76.1 | 47.6 |
| 2500 | 96.6 | 86.8 | 69.5 |

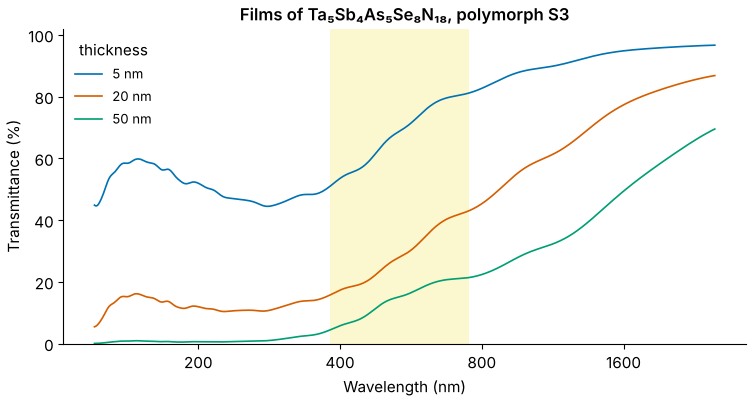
The transmittance of free-standing films of fine grains. Yellow marks the visible range.

#### Error bars

Each value was found again on each mesh alone. Its error bar is their standard deviation. The meshes are close to each other, and all have the same count along a₃, so that covers only part of the sampling's error, and not the smearing, the functional or the assumed damping. Every mesh has the carriers' plasma energies, whose own error is left out.

|  | Value | 6×2×2 | 7×2×2 | 7×3×2 | ± |
| --- | --- | --- | --- | --- | --- |
| Plasma edge along x, where ε₁ first rises through zero (eV) | 0.55 | 0.55 | 0.56 | 0.56 | 0.01 |
| Reflectance at 193 nm (%) | 31.6 | 31.9 | 31.2 | 31.6 | 0.4 |
| Reflectance at 450 nm (%) | 34.1 | 34.0 | 34.2 | 34.2 | 0.1 |
| Reflectance at 589 nm (%) | 30.9 | 31.4 | 30.7 | 30.6 | 0.4 |
| Reflectance at 1550 nm (%) | 27.7 | 27.8 | 27.8 | 27.6 | 0.1 |

#### Limits

n, k, α, the loss function and the films use the plain mean of ε, which is rough wherever ε₁ has unlike signs along the axes.



Further known sources of error: the limited number of empty bands.

## Fermi surface and conduction of Ta5Sb4As5Se8N18 (S3)

The bands are VASP's, in r²SCAN, with a Hubbard U where the polymorph has one.

The values are those of state S3, which stands for the polymorph.

The cell, in Å, is the one relaxed in r²SCAN+rVV10, with 40 atoms. Tensors are in its Cartesian frame.

```
    3.5757    -0.0004     0.0004
   -1.7878    11.4896     0.0023
   -1.2081    -2.7072    21.2873
```

The density was found in r²SCAN without spin polarisation or U, in VASP, with plane waves to 500 eV on a 9×3×2 mesh. The levels were then calculated on a 20×6×4 mesh, at 244 distinct points, and BoltzTraP2's Fourier series carried them to a 147×45×25 one. These are the levels of the 7 bands that come nearest to the Fermi level, in eV from VASP's value of it, at the 120 points where one is nearest.

| k | Band 165 | Band 166 | Band 167 | Band 168 | Band 169 | Band 170 | Band 171 |
| --- | --- | --- | --- | --- | --- | --- | --- |
| (0.2, 0, 0) | −0.970 | −0.845 | −0.708 | −0.579 | 0.009 | 0.267 | 0.953 |
| (0.2, 0, 0.25) | −0.970 | −0.845 | −0.708 | −0.579 | 0.009 | 0.268 | 0.953 |
| (−0.2, 0, 0.25) | −0.970 | −0.845 | −0.708 | −0.579 | 0.009 | 0.267 | 0.953 |
| (0.2, 0, 0.5) | −0.970 | −0.845 | −0.708 | −0.579 | 0.009 | 0.268 | 0.953 |
| (−0.2, 0.167, 0) | −0.979 | −0.844 | −0.721 | −0.576 | 0.013 | 0.268 | 0.955 |
| (−0.2, 0.167, 0.25) | −0.979 | −0.844 | −0.721 | −0.576 | 0.013 | 0.268 | 0.955 |
| (0.2, −0.167, 0.25) | −0.979 | −0.844 | −0.721 | −0.576 | 0.013 | 0.268 | 0.954 |
| (−0.2, 0.167, 0.5) | −0.979 | −0.844 | −0.721 | −0.576 | 0.013 | 0.268 | 0.954 |
| (−0.2, 0.333, 0) | −0.957 | −0.846 | −0.668 | −0.579 | −0.026 | 0.269 | 0.956 |
| (−0.2, 0.333, 0.25) | −0.957 | −0.846 | −0.668 | −0.579 | −0.026 | 0.269 | 0.956 |
| (0.2, −0.333, 0.25) | −0.957 | −0.846 | −0.668 | −0.579 | −0.026 | 0.269 | 0.955 |
| (−0.2, 0.333, 0.5) | −0.957 | −0.846 | −0.668 | −0.579 | −0.026 | 0.269 | 0.955 |
| (0.2, 0.167, 0) | −0.956 | −0.847 | −0.667 | −0.567 | −0.035 | 0.268 | 0.956 |
| (0.2, 0.167, 0.25) | −0.956 | −0.847 | −0.667 | −0.567 | −0.035 | 0.268 | 0.956 |
| (−0.2, −0.167, 0.25) | −0.956 | −0.848 | −0.667 | −0.567 | −0.035 | 0.268 | 0.956 |
| (0.2, 0.167, 0.5) | −0.956 | −0.847 | −0.667 | −0.567 | −0.035 | 0.268 | 0.956 |
| (0.15, 0.5, 0) | −0.812 | −0.655 | −0.452 | −0.367 | 0.038 | 0.738 | 0.966 |
| (0.15, 0.5, 0.25) | −0.812 | −0.655 | −0.451 | −0.367 | 0.038 | 0.738 | 0.966 |
| (−0.15, 0.5, 0.25) | −0.813 | −0.655 | −0.452 | −0.367 | 0.038 | 0.738 | 0.966 |
| (0.15, 0.5, 0.5) | −0.813 | −0.655 | −0.451 | −0.367 | 0.038 | 0.738 | 0.966 |
| (0.15, 0.333, 0) | −0.810 | −0.651 | −0.454 | −0.369 | 0.042 | 0.739 | 0.967 |
| (0.15, 0.333, 0.25) | −0.810 | −0.651 | −0.454 | −0.369 | 0.042 | 0.739 | 0.967 |
| (−0.15, −0.333, 0.25) | −0.811 | −0.651 | −0.454 | −0.369 | 0.042 | 0.739 | 0.967 |
| (0.15, 0.333, 0.5) | −0.811 | −0.651 | −0.454 | −0.369 | 0.042 | 0.739 | 0.967 |
| (0.1, 0.5, 0) | −0.781 | −0.436 | −0.334 | −0.053 | 0.140 | 0.867 | 1.251 |
| (0.1, 0.5, 0.25) | −0.781 | −0.436 | −0.334 | −0.053 | 0.140 | 0.867 | 1.251 |
| (−0.1, 0.5, 0.25) | −0.781 | −0.436 | −0.334 | −0.053 | 0.140 | 0.867 | 1.251 |
| (0.1, 0.5, 0.5) | −0.781 | −0.436 | −0.334 | −0.053 | 0.140 | 0.867 | 1.251 |
| (0.1, 0.333, 0) | −0.750 | −0.447 | −0.343 | −0.057 | 0.156 | 0.880 | 1.249 |
| (0.1, 0.333, 0.25) | −0.750 | −0.447 | −0.343 | −0.057 | 0.156 | 0.880 | 1.249 |
| (−0.1, −0.333, 0.25) | −0.750 | −0.447 | −0.343 | −0.057 | 0.156 | 0.880 | 1.249 |
| (0.1, 0.333, 0.5) | −0.750 | −0.447 | −0.343 | −0.057 | 0.156 | 0.880 | 1.249 |
| (−0.1, 0.333, 0) | −0.697 | −0.488 | −0.362 | −0.063 | 0.184 | 0.914 | 1.243 |
| (−0.1, 0.333, 0.25) | −0.697 | −0.488 | −0.362 | −0.063 | 0.184 | 0.914 | 1.243 |
| (0.1, −0.333, 0.25) | −0.697 | −0.488 | −0.362 | −0.063 | 0.184 | 0.914 | 1.243 |
| (−0.1, 0.333, 0.5) | −0.697 | −0.488 | −0.362 | −0.063 | 0.184 | 0.914 | 1.243 |
| (0.1, 0.167, 0) | −0.669 | −0.527 | −0.367 | −0.068 | 0.204 | 0.949 | 1.248 |
| (0.1, 0.167, 0.25) | −0.669 | −0.527 | −0.367 | −0.068 | 0.204 | 0.949 | 1.248 |
| (−0.1, −0.167, 0.25) | −0.669 | −0.527 | −0.367 | −0.068 | 0.204 | 0.949 | 1.248 |
| (0.1, 0.167, 0.5) | −0.669 | −0.527 | −0.367 | −0.068 | 0.204 | 0.949 | 1.248 |
| (0.2, 0.5, 0) | −0.969 | −0.855 | −0.694 | −0.520 | −0.070 | 0.270 | 0.966 |
| (0.2, 0.5, 0.25) | −0.969 | −0.855 | −0.694 | −0.519 | −0.070 | 0.270 | 0.965 |
| (−0.2, 0.5, 0.25) | −0.969 | −0.855 | −0.694 | −0.520 | −0.070 | 0.270 | 0.966 |
| (0.2, 0.5, 0.5) | −0.969 | −0.855 | −0.694 | −0.519 | −0.070 | 0.270 | 0.965 |
| (−0.1, 0.167, 0) | −0.641 | −0.590 | −0.367 | −0.071 | 0.219 | 0.997 | 1.251 |
| (−0.1, 0.167, 0.25) | −0.641 | −0.590 | −0.367 | −0.071 | 0.219 | 0.997 | 1.251 |
| (0.1, −0.167, 0.25) | −0.641 | −0.590 | −0.367 | −0.071 | 0.219 | 0.997 | 1.251 |
| (−0.1, 0.167, 0.5) | −0.641 | −0.590 | −0.367 | −0.071 | 0.219 | 0.997 | 1.251 |
| (0.1, 0, 0) | −0.634 | −0.615 | −0.365 | −0.072 | 0.225 | 1.020 | 1.258 |
| (0.1, 0, 0.25) | −0.634 | −0.615 | −0.365 | −0.072 | 0.225 | 1.020 | 1.258 |
| (−0.1, 0, 0.25) | −0.634 | −0.616 | −0.365 | −0.072 | 0.225 | 1.020 | 1.258 |
| (0.1, 0, 0.5) | −0.634 | −0.615 | −0.365 | −0.072 | 0.225 | 1.020 | 1.258 |
| (0.2, 0.333, 0.25) | −0.969 | −0.857 | −0.699 | −0.511 | −0.074 | 0.269 | 0.967 |
| (−0.2, −0.333, 0.25) | −0.969 | −0.857 | −0.699 | −0.511 | −0.074 | 0.269 | 0.967 |
| (0.2, 0.333, 0.5) | −0.969 | −0.857 | −0.699 | −0.511 | −0.074 | 0.269 | 0.967 |
| (0.2, 0.333, 0) | −0.969 | −0.857 | −0.699 | −0.511 | −0.075 | 0.269 | 0.967 |
| (−0.15, 0.333, 0) | −0.801 | −0.615 | −0.509 | −0.394 | 0.089 | 0.735 | 0.997 |
| (−0.15, 0.333, 0.25) | −0.801 | −0.615 | −0.509 | −0.394 | 0.089 | 0.735 | 0.997 |
| (0.15, −0.333, 0.25) | −0.801 | −0.615 | −0.509 | −0.394 | 0.089 | 0.735 | 0.997 |
| (−0.15, 0.333, 0.5) | −0.801 | −0.615 | −0.509 | −0.394 | 0.089 | 0.735 | 0.997 |
| (0.15, 0.167, 0) | −0.801 | −0.611 | −0.516 | −0.396 | 0.097 | 0.736 | 0.999 |
| (0.15, 0.167, 0.25) | −0.801 | −0.611 | −0.516 | −0.395 | 0.097 | 0.737 | 0.999 |
| (−0.15, −0.167, 0.25) | −0.801 | −0.611 | −0.516 | −0.396 | 0.097 | 0.737 | 0.999 |
| (0.15, 0.167, 0.5) | −0.801 | −0.611 | −0.516 | −0.396 | 0.097 | 0.737 | 0.999 |
| (−0.25, 0.167, 0) | −1.099 | −0.925 | −0.843 | −0.719 | −0.165 | −0.103 | 0.797 |
| (−0.25, 0.167, 0.25) | −1.099 | −0.925 | −0.843 | −0.719 | −0.165 | −0.103 | 0.797 |
| (0.25, −0.167, 0.25) | −1.099 | −0.924 | −0.843 | −0.719 | −0.165 | −0.103 | 0.797 |
| (−0.25, 0.167, 0.5) | −1.099 | −0.924 | −0.843 | −0.719 | −0.165 | −0.103 | 0.797 |
| (0.25, 0, 0) | −1.101 | −0.919 | −0.829 | −0.726 | −0.170 | −0.109 | 0.810 |
| (0.25, 0, 0.25) | −1.101 | −0.919 | −0.829 | −0.726 | −0.170 | −0.109 | 0.810 |
| (−0.25, 0, 0.25) | −1.101 | −0.919 | −0.829 | −0.726 | −0.170 | −0.109 | 0.811 |
| (0.25, 0, 0.5) | −1.101 | −0.919 | −0.829 | −0.726 | −0.170 | −0.109 | 0.810 |
| (−0.25, 0.333, 0) | −1.109 | −0.910 | −0.820 | −0.732 | −0.183 | −0.113 | 0.834 |
| (−0.25, 0.333, 0.25) | −1.109 | −0.910 | −0.820 | −0.732 | −0.184 | −0.113 | 0.834 |
| (0.25, −0.333, 0.25) | −1.109 | −0.910 | −0.820 | −0.731 | −0.184 | −0.113 | 0.833 |
| (−0.25, 0.333, 0.5) | −1.109 | −0.910 | −0.820 | −0.731 | −0.184 | −0.113 | 0.833 |
| (0.25, 0.167, 0) | −1.118 | −0.905 | −0.824 | −0.722 | −0.195 | −0.122 | 0.856 |
| (0.25, 0.167, 0.25) | −1.118 | −0.905 | −0.824 | −0.722 | −0.195 | −0.122 | 0.855 |
| (−0.25, −0.167, 0.25) | −1.118 | −0.905 | −0.824 | −0.722 | −0.195 | −0.122 | 0.856 |
| (0.25, 0.167, 0.5) | −1.118 | −0.905 | −0.824 | −0.722 | −0.195 | −0.122 | 0.856 |
| (0.25, 0.5, 0) | −1.132 | −0.902 | −0.842 | −0.707 | −0.210 | −0.123 | 0.873 |
| (0.25, 0.5, 0.25) | −1.132 | −0.902 | −0.842 | −0.707 | −0.210 | −0.123 | 0.872 |
| (−0.25, 0.5, 0.25) | −1.132 | −0.902 | −0.842 | −0.707 | −0.210 | −0.123 | 0.873 |
| (0.25, 0.5, 0.5) | −1.132 | −0.902 | −0.842 | −0.707 | −0.210 | −0.123 | 0.872 |
| (0.25, 0.333, 0) | −1.138 | −0.903 | −0.852 | −0.696 | −0.215 | −0.127 | 0.879 |
| (0.25, 0.333, 0.25) | −1.138 | −0.902 | −0.853 | −0.696 | −0.215 | −0.127 | 0.879 |
| (−0.25, −0.333, 0.25) | −1.138 | −0.902 | −0.853 | −0.696 | −0.215 | −0.127 | 0.880 |
| (0.25, 0.333, 0.5) | −1.138 | −0.902 | −0.853 | −0.696 | −0.215 | −0.127 | 0.879 |
| (−0.15, 0.167, 0) | −0.833 | −0.639 | −0.548 | −0.398 | 0.133 | 0.739 | 1.042 |
| (−0.15, 0.167, 0.25) | −0.833 | −0.640 | −0.548 | −0.398 | 0.133 | 0.739 | 1.042 |
| (0.15, −0.167, 0.25) | −0.833 | −0.639 | −0.547 | −0.398 | 0.133 | 0.739 | 1.042 |
| (−0.15, 0.167, 0.5) | −0.833 | −0.640 | −0.547 | −0.398 | 0.133 | 0.739 | 1.042 |
| (0.15, 0, 0) | −0.836 | −0.643 | −0.547 | −0.398 | 0.137 | 0.740 | 1.044 |
| (0.15, 0, 0.25) | −0.836 | −0.643 | −0.547 | −0.398 | 0.137 | 0.740 | 1.044 |
| (−0.15, 0, 0.25) | −0.836 | −0.643 | −0.548 | −0.398 | 0.137 | 0.740 | 1.044 |
| (0.15, 0, 0.5) | −0.836 | −0.643 | −0.547 | −0.398 | 0.137 | 0.741 | 1.044 |
| (0.05, 0, 0) | −0.642 | −0.498 | −0.295 | 0.226 | 0.300 | 1.042 | 1.259 |
| (0.05, 0, 0.25) | −0.642 | −0.498 | −0.295 | 0.226 | 0.300 | 1.042 | 1.259 |
| (−0.05, 0, 0.25) | −0.642 | −0.498 | −0.295 | 0.226 | 0.300 | 1.042 | 1.259 |
| (0.05, 0, 0.5) | −0.642 | −0.498 | −0.295 | 0.226 | 0.300 | 1.042 | 1.259 |
| (−0.05, 0.167, 0) | −0.599 | −0.528 | −0.288 | 0.229 | 0.305 | 0.990 | 1.229 |
| (−0.05, 0.167, 0.25) | −0.599 | −0.527 | −0.288 | 0.229 | 0.305 | 0.990 | 1.229 |
| (0.05, −0.167, 0.25) | −0.599 | −0.528 | −0.288 | 0.229 | 0.305 | 0.990 | 1.229 |
| (−0.05, 0.167, 0.5) | −0.599 | −0.527 | −0.288 | 0.229 | 0.305 | 0.990 | 1.229 |
| (0.05, 0.167, 0) | −0.589 | −0.530 | −0.283 | 0.231 | 0.308 | 0.955 | 1.210 |
| (0.05, 0.167, 0.25) | −0.590 | −0.530 | −0.283 | 0.231 | 0.308 | 0.955 | 1.210 |
| (−0.05, −0.167, 0.25) | −0.589 | −0.530 | −0.283 | 0.231 | 0.308 | 0.955 | 1.209 |
| (0.05, 0.167, 0.5) | −0.590 | −0.530 | −0.283 | 0.231 | 0.308 | 0.955 | 1.209 |
| (−0.05, 0.333, 0) | −0.656 | −0.466 | −0.272 | 0.236 | 0.315 | 0.867 | 1.162 |
| (−0.05, 0.333, 0.25) | −0.656 | −0.465 | −0.272 | 0.236 | 0.315 | 0.867 | 1.162 |
| (0.05, −0.333, 0.25) | −0.656 | −0.465 | −0.272 | 0.236 | 0.315 | 0.867 | 1.162 |
| (−0.05, 0.333, 0.5) | −0.656 | −0.465 | −0.272 | 0.236 | 0.315 | 0.867 | 1.162 |
| (0.05, 0.333, 0) | −0.692 | −0.439 | −0.267 | 0.238 | 0.318 | 0.837 | 1.145 |
| (0.05, 0.333, 0.25) | −0.692 | −0.439 | −0.267 | 0.238 | 0.318 | 0.837 | 1.145 |
| (−0.05, −0.333, 0.25) | −0.692 | −0.439 | −0.267 | 0.238 | 0.318 | 0.837 | 1.144 |
| (0.05, 0.333, 0.5) | −0.692 | −0.439 | −0.267 | 0.238 | 0.318 | 0.837 | 1.144 |
| (0.05, 0.5, 0) | −0.745 | −0.406 | −0.259 | 0.240 | 0.319 | 0.798 | 1.122 |
| (0.05, 0.5, 0.25) | −0.745 | −0.406 | −0.259 | 0.240 | 0.319 | 0.798 | 1.121 |
| (−0.05, 0.5, 0.25) | −0.745 | −0.406 | −0.259 | 0.240 | 0.319 | 0.798 | 1.121 |
| (0.05, 0.5, 0.5) | −0.745 | −0.406 | −0.259 | 0.240 | 0.319 | 0.798 | 1.121 |

For the density VASP printed:

```
       N       E                     dE             d eps       ncg     rms          rms(c)
DAV:   1    -0.725880035977E+03   -0.72588E+03   -0.11765E+01 18690   0.189E+01    0.722E+01
DAV:   2    -0.725585202753E+03    0.29483E+00   -0.15730E+00 23460   0.101E+01    0.492E+01
DAV:   3    -0.725759796864E+03   -0.17459E+00   -0.12407E+00 20565   0.583E+00    0.713E+00
DAV:   4    -0.725585948012E+03    0.17385E+00   -0.10236E+00 22065   0.423E+00    0.101E+00
DAV:   5    -0.725583458468E+03    0.24895E-02   -0.76851E-02 21825   0.175E+00    0.125E+00
DAV:   6    -0.725582000079E+03    0.14584E-02   -0.20338E-02 22020   0.674E-01    0.846E-01
DAV:   7    -0.725581582443E+03    0.41764E-03   -0.58016E-03 20835   0.401E-01    0.624E-01
DAV:   8    -0.725581355986E+03    0.22646E-03   -0.19464E-03 19485   0.260E-01    0.800E-02
DAV:   9    -0.725581355889E+03    0.96043E-07   -0.47437E-04 15345   0.125E-01    0.352E-02
DAV:  10    -0.725581332373E+03    0.23516E-04   -0.11304E-04 11400   0.103E-01    0.247E-02
DAV:  11    -0.725581324139E+03    0.82344E-05   -0.46702E-05  9735   0.968E-02    0.137E-02
DAV:  12    -0.725581321313E+03    0.28256E-05   -0.37007E-05  8865   0.843E-02
   1 F= -.72558132E+03 E0= -.72557394E+03  d E =-.147632E-01
```

### The Fermi surface

Counting the electrons on the fine mesh at 300 K puts the Fermi level +13 meV from VASP's. The sheets are:

| Band | Share of the zone filled | States per eV and cell | Speed (10⁶ m/s) | Width (eV) |
| --- | --- | --- | --- | --- |
| 168 | 0.822 | 0.579 | 0.60 | 1.33 |
| 169 | 0.638 | 1.64 | 0.22 | 1.35 |
| 170 | 0.540 | 0.552 | 0.63 | 1.70 |

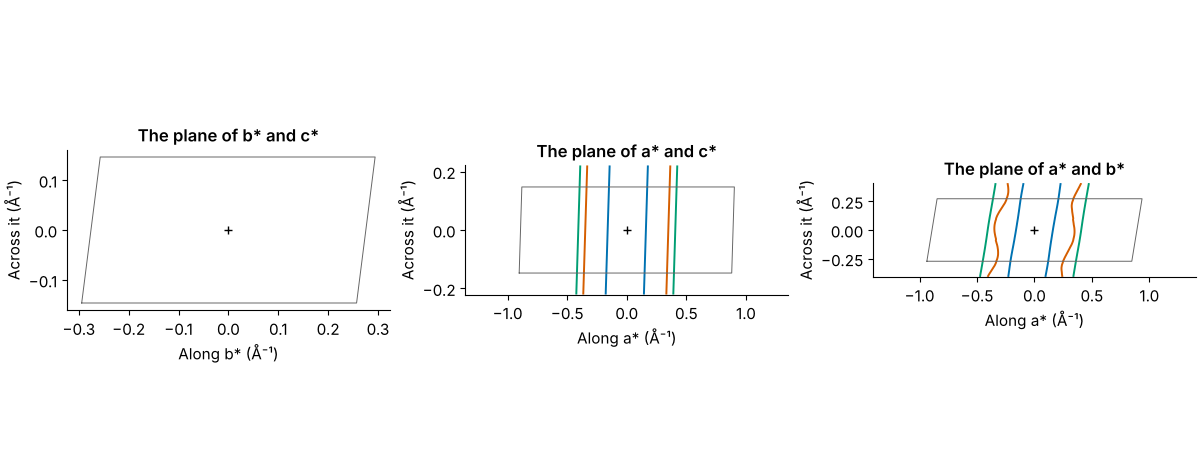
The Fermi surface of Ta5Sb4As5Se8N18 (S3), cut by three planes through Γ, which the cross marks. The grey outline is one cell of the reciprocal lattice, whose a*, b* and c* lie along the Cartesian directions (0.99, 0.15, 0.08), (0.00, 0.99, 0.13) and (0.00, 0.00, 1.00). A long, thin plane is stretched, so its two axes have different scales. No sheet crosses a plane that is empty. Colours tell the bands apart.

### Conduction

With one time τ between collisions, σ/τ = e² ∑ vv (−∂f/∂E) over a unit volume. At 300 K, in 10¹⁹ S/(m s), it is:

```
    9.152    -0.001     0.001
   -0.001     0.127     0.000
    0.001     0.000     0.000
```

Each principal value gives a plasma energy ħ√(σ/τε₀). With one free path λ instead, σ/λ is the same sum with each term over its speed. In 10¹⁴ S/m² it is:

```
    1.873     0.000     0.000
    0.000     0.056     0.000
    0.000     0.000     0.000
```

3 bands cross the Fermi level, with 0.069 states per eV and atom and a root mean square speed of 0.43×10⁶ m/s. The unscreened plasma energies along the principal axes are under 0.01, 0.25 and 2.1 eV. The product of the resistivity and the free path is 160×10⁻¹⁶ Ω m², the inverse of the mean σ/λ, which is for grains side by side.

| T (K) | Fermi level (meV) | States per eV and atom | σ/τ (S/(m s)) | σ/τ on the coarser mesh | S (μV/K) | S on the coarser mesh |
| --- | --- | --- | --- | --- | --- | --- |
| 300 | +13 | 0.0692 | 3.09×10¹⁹ | 2.73×10¹⁹ | −1.4 | +0.2 |
| 600 | +12 | 0.0701 | 3.06×10¹⁹ | 2.73×10¹⁹ | −1.3 | +0.6 |
| 900 | +12 | 0.0734 | 3.02×10¹⁹ | 2.70×10¹⁹ | +1.2 | +3.3 |

### Limits

The crystal conducts over twenty times better along (1.00, 0.00, 0.00) than across it. A metal so nearly one-dimensional is prone to a distortion or a spin wave that a larger cell would allow. Across that axis band transport hardly applies. Spin–orbit coupling, which is strong on Ta, may split bands and reshape the sheets. A mesh twice as coarse, on the same density, changes the mean σ/τ by 12%, and a Fourier series smooths the places where bands cross. Spin–orbit coupling is left out. The time between collisions wasn't calculated, since that needs the coupling to phonons, so no resistivity is predicted. One time for all carriers often gives a metal's Seebeck coefficient the wrong sign.

## Electron–phonon coupling and superconductivity of Ta5Sb4As5Se8N18 in polymorph S3

Structure: S3 (P1), 40 atoms

Phonons scatter a metal's electrons between states at the Fermi level, and the strength λ of that scattering sets their extra mass and whether they pair. It is λ = N Σ ⟨|∂H/∂q|²⟩/ω², summed over the modes of a supercell, where N is its density of states for one spin, q is a mode's mass-weighted amplitude, and the mean is over pairs of states at the Fermi level.

The modes are sorted by frequency into groups. A group's modes are displaced together, each by A/ω with a random sign, so that the mean square change ΔH of the Hamiltonian is A² times the group's sum, apart from cross terms that average out over patterns of signs. A is set so that no atom moves by more than 0.04 Å. VASP calculates each arrangement forward and reversed. Its Hamiltonian is rebuilt among the states at rest within 2 eV of the Fermi level, from its levels and the overlaps of the smooth orbitals, and ΔH is half the difference of the two.

Gaussians stand for the Fermi surface, and their width is their standard deviation. S is the weighted sum of |ΔH|² over pairs of different states, and P their weight. Pairs that lie too close in wave vector for the supercell to tell apart have the rest of the weight, n² − P, where n is the mesh's own density of states. They take D, the variance of the states' own shifts. So the mean square is [S + (n² − P) D]/n², or S/P where P exceeds n².

The modes are those of the learned potential PET-MAD. The same runs correct their stiffness: r is DFT's restoring work on a group, −Σ F·u over the atoms' forces and displacements, over the potential's, which is A² for each mode. A group's coupling is then λ = N × mean square/(A² r), and its frequency is the potential's times √r.

### The density of states

The electron density of the primitive cell of 40 atoms was converged on a mesh of 7×3×2, in r²SCAN+rVV10:

```
ENCUT = 500
EDIFF = 4e-06
NBANDS = 205
ISMEAR = 0
SIGMA = 0.15
METAGGA = R2SCAN
LUSE_VDW = True
BPARAM = 11.95
CPARAM = 0.0093
ISYM = -1
```

```
       N       E                     dE             d eps       ncg     rms          rms(c)
DAV:   1    -0.715823337566E+03   -0.71582E+03   -0.12653E+01 15430   0.230E+01    0.675E+01
DAV:   2    -0.715460410205E+03    0.36293E+00   -0.19211E+00 15570   0.117E+01    0.464E+01
DAV:   3    -0.715616530390E+03   -0.15612E+00   -0.12560E+00 16660   0.618E+00    0.321E+00
DAV:   4    -0.715480188271E+03    0.13634E+00   -0.46031E-01 15750   0.494E+00    0.130E+00
DAV:   5    -0.715482652272E+03   -0.24640E-02   -0.17373E-01 16390   0.250E+00    0.929E-01
DAV:   6    -0.715482249335E+03    0.40294E-03   -0.49631E-02 15670   0.159E+00    0.275E-01
DAV:   7    -0.715482842989E+03   -0.59365E-03   -0.11598E-02 16500   0.551E-01    0.337E-01
DAV:   8    -0.715483045435E+03   -0.20245E-03   -0.34183E-03 16150   0.295E-01    0.185E-01
DAV:   9    -0.715483081814E+03   -0.36379E-04   -0.94739E-04 15420   0.175E-01    0.747E-02
DAV:  10    -0.715483098880E+03   -0.17066E-04   -0.32089E-04 14560   0.102E-01    0.472E-02
DAV:  11    -0.715483095282E+03    0.35978E-05   -0.11240E-04 11930   0.690E-02    0.298E-02
DAV:  12    -0.715483099647E+03   -0.43651E-05   -0.47038E-05 10390   0.376E-02    0.655E-03
DAV:  13    -0.715483102172E+03   -0.25248E-05   -0.14578E-05  7860   0.308E-02
   1 F= -.71548310E+03 E0= -.71546879E+03  d E =-.286172E-01
 E-fermi :   2.7430
```

With that density and the kinetic-energy density held, the levels were found again on a mesh of 14×5×3, where the electrons fill them to 2.8105 eV. That mesh gives:

| Gaussians' width (eV) | States per eV, spin and cell at the Fermi level |
| --- | --- |
| 0.05 | 1.6351 |
| 0.1 | 1.5225 |
| 0.15 | 1.5755 |
| 0.2 | 1.6518 |
| 0.3 | 1.8444 |

With Gaussians of 0.1 eV, from −1 to +1 eV about the Fermi level in steps of 0.05 eV, it is:

```
8.416 8.281 8.007 7.610 7.051 6.370 5.676 5.056 4.541 4.134 3.825 3.586 3.358 3.084 2.740 2.354 1.975 1.665 1.484 1.453 1.522 1.594 1.608 1.577 1.522 1.409 1.187 0.873 0.577 0.442 0.582 1.027 1.669 2.265 2.588 2.615 2.536 2.571 2.794 3.129 3.470
```

λ and the Sommerfeld coefficient take the density of states at 0.15 eV, 0.079 per eV and atom. The carriers' calculation, which interpolates the bands, has 0.069 at 300 K, a difference that isn't counted in the bars.

### The main supercell, of 80 atoms

Its vectors are 7.15, 11.63 and 21.49 Å long. The potential's phonons, in THz, are:

```
3.34i 0.28 0.41 0.55 0.58 0.64 0.68 0.72 0.83 0.83 0.87 0.93 1.00 1.04 1.07 1.15
1.20 1.24 1.26 1.28 1.29 1.32 1.33 1.39 1.43 1.47 1.47 1.49 1.50 1.53 1.53 1.55
1.57 1.57 1.60 1.62 1.63 1.64 1.71 1.71 1.73 1.79 1.82 1.87 1.90 1.92 1.94 1.98
2.00 2.12 2.13 2.14 2.19 2.22 2.26 2.27 2.28 2.29 2.36 2.41 2.45 2.47 2.48 2.48
2.59 2.61 2.62 2.64 2.65 2.69 2.74 2.74 2.77 2.81 2.83 2.87 2.88 2.89 2.90 2.92
3.01 3.09 3.12 3.13 3.17 3.19 3.20 3.26 3.26 3.30 3.35 3.42 3.44 3.46 3.55 3.57
3.65 3.75 3.75 3.78 3.79 3.84 3.85 3.88 3.96 4.12 4.13 4.17 4.29 4.31 4.33 4.35
4.36 4.41 4.41 4.45 4.46 4.47 4.49 4.49 4.55 4.57 4.61 4.61 4.65 4.67 4.69 4.70
4.71 4.72 4.73 4.76 4.76 4.79 4.84 4.85 4.86 4.87 4.90 4.91 4.97 4.98 4.99 4.99
5.04 5.05 5.08 5.12 5.13 5.16 5.17 5.26 5.28 5.28 5.30 5.35 5.40 5.41 5.44 5.47
5.50 5.53 5.56 5.60 5.61 5.65 5.68 5.72 5.90 5.91 5.92 5.95 5.98 6.07 6.10 6.16
6.18 6.20 6.37 6.41 6.44 6.46 6.48 6.56 6.68 6.69 6.69 6.76 6.84 6.87 6.98 7.04
7.09 7.14 7.22 7.27 7.38 7.54 7.65 11.43 11.46 12.03 12.38 12.72 12.80 13.32 14.44 14.51
14.52 16.28 16.38 16.86 17.45 18.88 19.22 19.53 20.25 21.18 21.89 22.01 22.91 23.82 24.35 70.00
70.03 70.25 70.28 70.33 70.35 70.39 70.41 70.50 70.51 70.53 70.55 70.62 70.64
```

| Group | Modes | From (THz) | To (THz) | Geometric mean (THz) | Share on N | Share on As | Share on Se | Share on Sb | Share on Ta |
| --- | --- | --- | --- | --- | --- | --- | --- | --- | --- |
| 1 | 23 | 0.28 | 1.39 | 0.89 | 0.52 | 0.08 | 0.14 | 0.19 | 0.07 |
| 2 | 67 | 1.43 | 3.35 | 2.25 | 0.44 | 0.12 | 0.14 | 0.14 | 0.16 |
| 3 | 108 | 3.42 | 7.65 | 5.13 | 0.27 | 0.18 | 0.32 | 0.08 | 0.15 |
| 4 | 24 | 11.43 | 24.35 | 16.62 | 0.96 | 0.00 | 0.01 | 0.00 | 0.03 |
| 5 | 14 | 70.00 | 70.64 | 70.38 | 1.00 | 0.00 | 0.00 | 0.00 | 0.00 |

At rest, on a 4×3×2 mesh of 12 distinct wave vectors, VASP gave the lines below. Each batch of displaced runs had its own run at rest, so n and P can differ in their last digits from those shown.

```
       N       E                     dE             d eps       ncg     rms          rms(c)
DAV:   1    -0.143107068606E+04   -0.14311E+04   -0.21313E+01 17295   0.178E+01    0.105E+02
DAV:   2    -0.143093722013E+04    0.13347E+00   -0.15792E+00 18420   0.816E+00    0.709E+01
DAV:   3    -0.143102332663E+04   -0.86107E-01   -0.74708E-01 19665   0.422E+00    0.865E+00
DAV:   4    -0.143095858878E+04    0.64738E-01   -0.34663E-01 18495   0.264E+00    0.872E-01
DAV:   5    -0.143095662152E+04    0.19673E-02   -0.58432E-02 19590   0.862E-01    0.131E+00
DAV:   6    -0.143095625521E+04    0.36630E-03   -0.15392E-02 19560   0.476E-01    0.309E-01
DAV:   7    -0.143095596912E+04    0.28610E-03   -0.39295E-03 18345   0.230E-01    0.338E-01
DAV:   8    -0.143095589507E+04    0.74047E-04   -0.11008E-03 17190   0.130E-01    0.655E-02
DAV:   9    -0.143095584039E+04    0.54679E-04   -0.37530E-04 16455   0.929E-02    0.678E-02
DAV:  10    -0.143095583393E+04    0.64617E-05   -0.17795E-04 16350   0.563E-02    0.150E-02
DAV:  11    -0.143095582518E+04    0.87486E-05   -0.42226E-05 10200   0.487E-02    0.932E-03
DAV:  12    -0.143095582506E+04    0.12644E-06   -0.16893E-05  8895   0.428E-02
   1 F= -.14309558E+04 E0= -.14309184E+04  d E =-.749467E-01
 E-fermi :   2.8901
```

The root mean square force is 0.032 eV/Å. The levels within 0.45 eV of the Fermi level, measured from it, are:

```
(0.125, −0.333, −0.25): −0.336 0.073 0.203
(0.125, −0.333, 0.25): −0.336 0.073 0.203
(0.125, 0, −0.25): −0.360 0.066 0.201
(0.125, 0, 0.25): −0.360 0.066 0.201
(0.125, 0.333, −0.25): −0.326 0.074 0.200
(0.125, 0.333, 0.25): −0.326 0.074 0.200
(0.375, −0.333, −0.25): −0.434 −0.062 0.394
(0.375, −0.333, 0.25): −0.434 −0.062 0.394
(0.375, 0, −0.25): −0.395 −0.024 0.394
(0.375, 0, 0.25): −0.396 −0.024 0.394
(0.375, 0.333, −0.25): −0.397 −0.111 0.394
(0.375, 0.333, 0.25): −0.396 −0.111 0.394
```

With Gaussians of 0.15 eV this mesh has n = 3.1018 states per eV and spin, and its pairs of different states have the weight P = 3.7166 per eV².

As an example of the elements, these are the sizes in meV of pattern 1's ΔH among the levels nearest the Fermi level at (0.125, 0.333, 0.25), which lie at −0.676, −0.464, −0.326, 0.074, 0.200 and 0.609 eV:

```
Group 1
   4.20    1.09    0.97    0.70    2.14    0.10
   1.09    0.50    1.14    0.61    0.30    2.46
   0.97    1.14    2.60    1.12    0.49    1.05
   0.70    0.61    1.12    7.15    1.58    1.00
   2.14    0.30    0.49    1.58    6.80    0.37
   0.10    2.46    1.05    1.00    0.37    1.40
Group 2
   2.85    2.38    1.75    5.43    2.45    0.33
   2.38    1.00    2.24    2.21    0.74    1.32
   1.75    2.24    3.65    1.97    1.95    1.55
   5.43    2.21    1.97    4.30    1.26    1.04
   2.45    0.74    1.95    1.26    2.61    0.46
   0.33    1.32    1.55    1.04    0.46    1.70
Group 3
   7.95    3.28    4.13    8.33    9.07    0.68
   3.28    9.68    0.60    3.71    8.07    0.73
   4.13    0.60    5.15    3.94    7.88    5.35
   8.33    3.71    3.94   14.45    9.28    0.20
   9.07    8.07    7.88    9.28    1.42    2.09
   0.68    0.73    5.35    0.20    2.09    9.45
Group 4
   0.06    3.02    5.42    7.59    9.02    4.34
   3.02    6.85    5.29    1.83    1.75    6.34
   5.42    5.29    4.10    7.20    2.59    8.70
   7.59    1.83    7.20    8.66   10.11    3.53
   9.02    1.75    2.59   10.11    0.65    3.77
   4.34    6.34    8.70    3.53    3.77   13.87
Group 5
   1.80    0.07    0.17    0.14    0.11    0.03
   0.07    2.41    0.05    0.07    0.01    0.29
   0.17    0.05    2.45    0.16    0.06    0.06
   0.14    0.07    0.16    1.81    0.27    0.07
   0.11    0.01    0.06    0.27    2.14    0.07
   0.03    0.29    0.06    0.07    0.07    2.66
```

Pattern 1. VASP's last line for each group, forward and then reversed:

```
   1 F= -.14309558E+04 E0= -.14309183E+04  d E =-.749811E-01
   1 F= -.14309532E+04 E0= -.14309156E+04  d E =-.750916E-01
   1 F= -.14309495E+04 E0= -.14309120E+04  d E =-.751250E-01
   1 F= -.14309502E+04 E0= -.14309127E+04  d E =-.749786E-01
   1 F= -.14309273E+04 E0= -.14308918E+04  d E =-.709309E-01
   1 F= -.14309217E+04 E0= -.14308824E+04  d E =-.784281E-01
   1 F= -.14308875E+04 E0= -.14308498E+04  d E =-.753423E-01
   1 F= -.14308911E+04 E0= -.14308535E+04  d E =-.752521E-01
   1 F= -.14291063E+04 E0= -.14290688E+04  d E =-.749467E-01
   1 F= -.14287757E+04 E0= -.14287382E+04  d E =-.749602E-01
```

| Group | A² (meV) | DFT's work (meV) | S (meV²/eV²) | D (meV²) | Mean square (meV²) | Its λ |
| --- | --- | --- | --- | --- | --- | --- |
| 1 | 0.0571 | 2.31 | 18.200 | 3.322 | 3.931 | 0.0950 |
| 2 | 0.1551 | 11.77 | 15.990 | 0.894 | 2.211 | 0.0366 |
| 3 | 0.6858 | 66.12 | 285.640 | 104.144 | 93.603 | 0.4675 |
| 4 | 5.1767 | 133.19 | 271.947 | 15.386 | 37.708 | 0.0214 |
| 5 | 255.9339 | 4097.86 | 0.196 | 0.026 | 0.037 | 0.0000 |

Pattern 2. VASP's last line for each group, forward and then reversed:

```
   1 F= -.14309527E+04 E0= -.14309150E+04  d E =-.753985E-01
   1 F= -.14309563E+04 E0= -.14309190E+04  d E =-.745752E-01
   1 F= -.14309537E+04 E0= -.14309174E+04  d E =-.726669E-01
   1 F= -.14309507E+04 E0= -.14309123E+04  d E =-.767954E-01
   1 F= -.14309281E+04 E0= -.14308909E+04  d E =-.744150E-01
   1 F= -.14309244E+04 E0= -.14308866E+04  d E =-.756978E-01
   1 F= -.14308974E+04 E0= -.14308601E+04  d E =-.747695E-01
   1 F= -.14309017E+04 E0= -.14308640E+04  d E =-.753312E-01
   1 F= -.14288010E+04 E0= -.14287635E+04  d E =-.749713E-01
   1 F= -.14292463E+04 E0= -.14292088E+04  d E =-.749643E-01
```

| Group | A² (meV) | DFT's work (meV) | S (meV²/eV²) | D (meV²) | Mean square (meV²) | Its λ |
| --- | --- | --- | --- | --- | --- | --- |
| 1 | 0.0308 | 2.91 | 33.233 | 7.954 | 8.336 | 0.3727 |
| 2 | 0.1021 | 8.20 | 2.394 | 22.611 | 14.125 | 0.3548 |
| 3 | 0.6230 | 62.06 | 72.640 | 14.050 | 16.173 | 0.0889 |
| 4 | 4.4354 | 112.48 | 185.654 | 8.149 | 24.298 | 0.0161 |
| 5 | 246.2539 | 3915.32 | 0.229 | 0.029 | 0.042 | 0.0000 |

Pattern 3. VASP's last line for each group, forward and then reversed:

```
   1 F= -.14309563E+04 E0= -.14309190E+04  d E =-.747002E-01
   1 F= -.14309535E+04 E0= -.14309159E+04  d E =-.753034E-01
   1 F= -.14309491E+04 E0= -.14309114E+04  d E =-.753318E-01
   1 F= -.14309498E+04 E0= -.14309122E+04  d E =-.751185E-01
   1 F= -.14309285E+04 E0= -.14308909E+04  d E =-.751451E-01
   1 F= -.14309255E+04 E0= -.14308880E+04  d E =-.748912E-01
   1 F= -.14309161E+04 E0= -.14308788E+04  d E =-.746828E-01
   1 F= -.14309156E+04 E0= -.14308779E+04  d E =-.753795E-01
   1 F= -.14290152E+04 E0= -.14289777E+04  d E =-.749242E-01
   1 F= -.14288606E+04 E0= -.14288231E+04  d E =-.749888E-01
```

| Group | A² (meV) | DFT's work (meV) | S (meV²/eV²) | D (meV²) | Mean square (meV²) | Its λ |
| --- | --- | --- | --- | --- | --- | --- |
| 1 | 0.0469 | 1.07 | 8.289 | 1.355 | 1.693 | 0.0498 |
| 2 | 0.1566 | 14.21 | 60.233 | 3.504 | 8.411 | 0.1378 |
| 3 | 0.5844 | 59.61 | 53.421 | 11.046 | 12.331 | 0.0723 |
| 4 | 3.0920 | 80.36 | 57.576 | 7.165 | 10.382 | 0.0099 |
| 5 | 256.5404 | 4097.87 | 0.331 | 0.109 | 0.101 | 0.0000 |

Here N = 2 × 1.5755 = 3.1509 per eV, which is kept at every width. Averaged over the patterns:

| Group | r | Frequency times √r (THz) | λ at 0.05 eV | λ at 0.1 eV | λ at 0.15 eV | λ at 0.2 eV | λ at 0.3 eV |
| --- | --- | --- | --- | --- | --- | --- | --- |
| 1 | 2.285 | 1.34 | 0.1262 | 0.1434 | 0.1725 | 0.1866 | 0.1732 |
| 2 | 1.228 | 2.49 | 0.2005 | 0.1778 | 0.1764 | 0.2419 | 0.2524 |
| 3 | 0.920 | 4.92 | 0.2260 | 0.2123 | 0.2096 | 0.2192 | 0.1952 |
| 4 | 1.071 | 17.19 | 0.0013 | 0.0063 | 0.0158 | 0.0235 | 0.0251 |
| 5 | 1.140 | 75.15 | 0.0000 | 0.0000 | 0.0000 | 0.0000 | 0.0000 |
| Sum |  |  | 0.5539 | 0.5399 | 0.5743 | 0.6712 | 0.6459 |

### The small supercell, of 40 atoms

Its vectors are 3.58, 11.63 and 21.49 Å long. The potential's phonons, in THz, are:

```
0.28 0.41 0.55 0.58 0.64 0.68 0.83 0.87 1.00 1.04 1.07 1.15 1.24 1.26 1.29 1.33
1.39 1.47 1.53 1.55 1.57 1.60 1.62 1.64 1.71 1.79 1.90 1.93 1.94 2.12 2.15 2.26
2.29 2.36 2.47 2.48 2.48 2.61 2.65 2.74 2.87 2.89 3.12 3.13 3.20 3.26 3.30 3.46
3.57 3.65 3.75 3.79 3.84 3.85 4.17 4.29 4.33 4.35 4.41 4.46 4.49 4.55 4.61 4.69
4.70 4.74 4.76 4.84 4.86 4.97 4.98 4.99 5.05 5.12 5.17 5.28 5.30 5.44 5.50 5.56
5.60 5.72 5.90 5.91 5.95 5.98 6.07 6.10 6.18 6.37 6.76 6.87 7.04 7.09 7.22 7.27
7.54 7.65 11.46 12.38 12.80 14.51 16.28 16.38 16.86 19.53 20.25 21.18 21.89 22.91 70.00 70.28
70.36 70.41 70.51 70.53 70.64
```

| Group | Modes | From (THz) | To (THz) | Geometric mean (THz) | Share on N | Share on As | Share on Se | Share on Sb | Share on Ta |
| --- | --- | --- | --- | --- | --- | --- | --- | --- | --- |
| 1 | 12 | 0.28 | 1.15 | 0.70 | 0.51 | 0.10 | 0.11 | 0.21 | 0.07 |
| 2 | 30 | 1.24 | 2.89 | 1.90 | 0.46 | 0.12 | 0.15 | 0.11 | 0.16 |
| 3 | 56 | 3.12 | 7.65 | 4.94 | 0.27 | 0.17 | 0.31 | 0.10 | 0.14 |
| 4 | 12 | 11.46 | 22.91 | 16.78 | 0.96 | 0.00 | 0.01 | 0.00 | 0.03 |
| 5 | 7 | 70.00 | 70.64 | 70.39 | 1.00 | 0.00 | 0.00 | 0.00 | 0.00 |

At rest, on a 7×3×2 mesh of 21 distinct wave vectors, VASP gave the lines below. Each batch of displaced runs had its own run at rest, so n and P can differ in their last digits from those shown.

```
       N       E                     dE             d eps       ncg     rms          rms(c)
DAV:   1    -0.716067958576E+03   -0.71607E+03   -0.12951E+01 15300   0.214E+01    0.677E+01
DAV:   2    -0.715602341242E+03    0.46562E+00   -0.54657E+00 15670   0.156E+01    0.446E+01
DAV:   3    -0.718043192242E+03   -0.24409E+01   -0.11712E+01 15760   0.235E+01    0.780E+00
DAV:   4    -0.715344250854E+03    0.26989E+01   -0.40563E+00 15860   0.157E+01    0.203E+00
DAV:   5    -0.715495213014E+03   -0.15096E+00   -0.84373E-01 15960   0.391E+00    0.277E+00
DAV:   6    -0.715498056872E+03   -0.28439E-02   -0.15943E-01 16610   0.178E+00    0.234E+00
DAV:   7    -0.715487403453E+03    0.10653E-01   -0.25519E-02 16350   0.926E-01    0.683E-01
DAV:   8    -0.715483086523E+03    0.43169E-02   -0.21610E-02 16380   0.740E-01    0.328E-01
DAV:   9    -0.715483102784E+03   -0.16261E-04   -0.10267E-02 16880   0.504E-01    0.884E-01
DAV:  10    -0.715483135419E+03   -0.32635E-04   -0.25813E-03 16160   0.245E-01    0.338E-01
DAV:  11    -0.715483151955E+03   -0.16536E-04   -0.52879E-04 15070   0.103E-01    0.228E-01
DAV:  12    -0.715483144669E+03    0.72861E-05   -0.12879E-04 14290   0.725E-02    0.152E-01
DAV:  13    -0.715483109472E+03    0.35197E-04   -0.12201E-04 13940   0.686E-02    0.512E-02
DAV:  14    -0.715483110163E+03   -0.69115E-06   -0.60422E-05 13680   0.463E-02    0.293E-02
DAV:  15    -0.715483110761E+03   -0.59782E-06   -0.96032E-06  8070   0.226E-02
   1 F= -.71548311E+03 E0= -.71546877E+03  d E =-.286843E-01
 E-fermi :   2.7440
```

The root mean square force is 0.038 eV/Å. The levels within 0.45 eV of the Fermi level, measured from it, are:

```
(0, 0, 0.25): −0.247 0.310 0.414
(0, 0.333, −0.25): −0.358 −0.218 0.359 0.435
(0, 0.333, 0.25): −0.358 −0.218 0.359 0.435
(0.143, −0.333, −0.25): −0.346 −0.285 0.070
(0.143, −0.333, 0.25): −0.346 −0.285 0.070
(0.143, 0, −0.25): −0.342 0.165
(0.143, 0, 0.25): −0.342 0.165
(0.143, 0.333, −0.25): −0.394 −0.327 0.119
(0.143, 0.333, 0.25): −0.394 −0.327 0.119
(0.286, −0.333, −0.25): −0.317 −0.124
(0.286, −0.333, 0.25): −0.317 −0.124
(0.286, 0, −0.25): −0.270 −0.112
(0.286, 0, 0.25): −0.270 −0.112
(0.286, 0.333, −0.25): −0.277 −0.116
(0.286, 0.333, 0.25): −0.277 −0.116
```

With Gaussians of 0.15 eV this mesh has n = 1.5194 states per eV and spin, and its pairs of different states have the weight P = 1.0764 per eV².

As an example of the elements, these are the sizes in meV of pattern 1's ΔH among the levels nearest the Fermi level at (0.143, −0.333, 0.25), which lie at −0.895, −0.728, −0.546, −0.346, −0.285 and 0.070 eV:

```
Group 1
   0.21    8.80    1.02    2.16    0.48    0.45
   8.80    0.37    2.49    2.49    1.60    1.71
   1.02    2.49    6.21    3.47    1.21    2.13
   2.16    2.49    3.47    0.79    3.37    4.51
   0.48    1.60    1.21    3.37    1.76    0.65
   0.45    1.71    2.13    4.51    0.65   12.92
Group 2
   0.94    2.24    1.11    3.31    2.96    1.77
   2.24    1.75    2.90    1.26    1.22    1.72
   1.11    2.90    0.59    6.07    0.96    1.70
   3.31    1.26    6.07    0.72    2.91    1.28
   2.96    1.22    0.96    2.91    4.95    1.91
   1.77    1.72    1.70    1.28    1.91    0.20
Group 3
  22.67    2.30    6.51   10.88    4.55    3.60
   2.30    7.50    1.37    1.59    2.09    1.62
   6.51    1.37   13.62    9.20    7.91    6.96
  10.88    1.59    9.20   23.12   14.01   11.31
   4.55    2.09    7.91   14.01   16.44    3.78
   3.60    1.62    6.96   11.31    3.78   12.10
Group 4
  12.60    8.59    4.26    1.09    0.95    4.12
   8.59    1.75    1.45    4.73    2.96    4.96
   4.26    1.45    7.80    2.78    3.34    5.44
   1.09    4.73    2.78    5.09    6.26    7.29
   0.95    2.96    3.34    6.26    1.97    7.44
   4.12    4.96    5.44    7.29    7.44   10.69
Group 5
   0.05    0.71    0.20    0.15    0.06    0.05
   0.71    0.15    0.10    0.32    0.27    0.15
   0.20    0.10    0.91    0.08    0.21    0.01
   0.15    0.32    0.08    0.12    0.12    0.17
   0.06    0.27    0.21    0.12    0.30    0.29
   0.05    0.15    0.01    0.17    0.29    1.20
```

Pattern 1. VASP's last line for each group, forward and then reversed:

```
   1 F= -.71548134E+03 E0= -.71546759E+03  d E =-.274982E-01
   1 F= -.71547917E+03 E0= -.71546429E+03  d E =-.297545E-01
   1 F= -.71548203E+03 E0= -.71546798E+03  d E =-.281043E-01
   1 F= -.71548084E+03 E0= -.71546633E+03  d E =-.290009E-01
   1 F= -.71547068E+03 E0= -.71545615E+03  d E =-.290590E-01
   1 F= -.71546695E+03 E0= -.71545289E+03  d E =-.281212E-01
   1 F= -.71545913E+03 E0= -.71544515E+03  d E =-.279621E-01
   1 F= -.71545607E+03 E0= -.71544147E+03  d E =-.291995E-01
   1 F= -.71385198E+03 E0= -.71383770E+03  d E =-.285706E-01
   1 F= -.71386392E+03 E0= -.71384960E+03  d E =-.286282E-01
```

| Group | A² (meV) | DFT's work (meV) | S (meV²/eV²) | D (meV²) | Mean square (meV²) | Its λ |
| --- | --- | --- | --- | --- | --- | --- |
| 1 | 0.0882 | 5.76 | 6.081 | 28.639 | 17.920 | 0.0592 |
| 2 | 0.1003 | 3.26 | 2.755 | 11.156 | 7.148 | 0.0973 |
| 3 | 0.5946 | 29.51 | 31.185 | 22.921 | 25.743 | 0.0762 |
| 4 | 3.7545 | 51.01 | 37.444 | 14.952 | 24.200 | 0.0093 |
| 5 | 412.9865 | 3304.18 | 0.057 | 0.075 | 0.064 | 0.0000 |

Pattern 2. VASP's last line for each group, forward and then reversed:

```
   1 F= -.71547898E+03 E0= -.71546411E+03  d E =-.297227E-01
   1 F= -.71548159E+03 E0= -.71546779E+03  d E =-.275948E-01
   1 F= -.71548137E+03 E0= -.71546722E+03  d E =-.282905E-01
   1 F= -.71547982E+03 E0= -.71546540E+03  d E =-.288360E-01
   1 F= -.71546975E+03 E0= -.71545627E+03  d E =-.269607E-01
   1 F= -.71546630E+03 E0= -.71545126E+03  d E =-.300702E-01
   1 F= -.71544604E+03 E0= -.71543197E+03  d E =-.281275E-01
   1 F= -.71544448E+03 E0= -.71542992E+03  d E =-.291176E-01
   1 F= -.71345070E+03 E0= -.71343632E+03  d E =-.287686E-01
   1 F= -.71342252E+03 E0= -.71340832E+03  d E =-.284175E-01
```

| Group | A² (meV) | DFT's work (meV) | S (meV²/eV²) | D (meV²) | Mean square (meV²) | Its λ |
| --- | --- | --- | --- | --- | --- | --- |
| 1 | 0.0774 | 5.38 | 4.165 | 27.857 | 16.621 | 0.0626 |
| 2 | 0.1437 | 5.10 | 1.410 | 1.883 | 1.614 | 0.0153 |
| 3 | 0.6479 | 31.90 | 21.413 | 45.753 | 33.628 | 0.0913 |
| 4 | 5.7227 | 75.54 | 82.751 | 26.561 | 50.063 | 0.0126 |
| 5 | 519.5915 | 4164.48 | 0.254 | 0.661 | 0.462 | 0.0000 |

Pattern 3. VASP's last line for each group, forward and then reversed:

```
   1 F= -.71548209E+03 E0= -.71546827E+03  d E =-.276449E-01
   1 F= -.71548071E+03 E0= -.71546594E+03  d E =-.295292E-01
   1 F= -.71548122E+03 E0= -.71546690E+03  d E =-.286368E-01
   1 F= -.71548261E+03 E0= -.71546834E+03  d E =-.285309E-01
   1 F= -.71546534E+03 E0= -.71545126E+03  d E =-.281535E-01
   1 F= -.71546447E+03 E0= -.71544995E+03  d E =-.290446E-01
   1 F= -.71545426E+03 E0= -.71543952E+03  d E =-.294859E-01
   1 F= -.71545712E+03 E0= -.71544326E+03  d E =-.277329E-01
   1 F= -.71434651E+03 E0= -.71433223E+03  d E =-.285555E-01
   1 F= -.71449926E+03 E0= -.71448494E+03  d E =-.286486E-01
```

| Group | A² (meV) | DFT's work (meV) | S (meV²/eV²) | D (meV²) | Mean square (meV²) | Its λ |
| --- | --- | --- | --- | --- | --- | --- |
| 1 | 0.0586 | 3.50 | 4.208 | 18.652 | 11.745 | 0.0584 |
| 2 | 0.0919 | 3.29 | 5.530 | 1.495 | 3.197 | 0.0475 |
| 3 | 0.7389 | 38.08 | 28.429 | 64.232 | 46.550 | 0.1109 |
| 4 | 4.3197 | 54.88 | 29.010 | 16.721 | 21.505 | 0.0072 |
| 5 | 269.7781 | 2151.49 | 0.037 | 0.066 | 0.051 | 0.0000 |

Here N = 1 × 1.5755 = 1.5755 per eV, which is kept at every width. Averaged over the patterns:

| Group | r | Frequency times √r (THz) | λ at 0.05 eV | λ at 0.1 eV | λ at 0.15 eV | λ at 0.2 eV | λ at 0.3 eV |
| --- | --- | --- | --- | --- | --- | --- | --- |
| 1 | 5.403 | 1.64 | 0.0415 | 0.0536 | 0.0601 | 0.0553 | 0.0491 |
| 2 | 1.153 | 2.05 | 0.0244 | 0.0434 | 0.0534 | 0.0541 | 0.0594 |
| 3 | 0.895 | 4.68 | 0.0472 | 0.0725 | 0.0928 | 0.1017 | 0.1005 |
| 4 | 1.097 | 17.57 | 0.0025 | 0.0041 | 0.0097 | 0.0121 | 0.0126 |
| 5 | 1.142 | 75.24 | 0.0000 | 0.0000 | 0.0000 | 0.0000 | 0.0000 |
| Sum |  |  | 0.1156 | 0.1735 | 0.2159 | 0.2232 | 0.2216 |

### The coupling and the temperature

| Gaussians' width (eV) | States per eV and atom at the Fermi level | λ in 80 atoms, at a fixed density of states | λ in 40 atoms, at a fixed density of states |
| --- | --- | --- | --- |
| 0.05 | 0.0818 | 0.554 | 0.116 |
| 0.1 | 0.0761 | 0.540 | 0.174 |
| 0.15 | 0.0788 | 0.574 | 0.216 |
| 0.2 | 0.0826 | 0.671 | 0.223 |
| 0.3 | 0.0922 | 0.646 | 0.222 |

The main supercell's patterns give 0.621, 0.833 and 0.270 at 0.15 eV, and their mean is λ = 0.574. Each group's standard deviation over the patterns, as a share of its mean and pooled over the supercells, is 0.72, 0.85, 0.77, 0.33 and 0.82. Times its part of λ and over √3, these give 0.0714, 0.0866, 0.0927, 0.0030 and 0.0000, which in quadrature are the sampling error. The other errors are the difference from the smaller supercell, the average's largest change over the widths at which its mesh keeps half its density of states, and the density of states' largest change with the width:

| Sampling | Difference from the smaller cell, its sampling included | Gaussians' width in the average | In the density of states | In quadrature |
| --- | --- | --- | --- | --- |
| 0.146 | 0.358 | 0.097 | 0.098 | 0.411 |

At 47.99 K for each THz the groups' frequencies are 64, 120, 236, 825 and 3607 K. Weighted by their parts of λ, their logarithmic mean is ω_log = 134 K and their root mean square is ω₂ = 212 K.

Allen and Dynes's formula is Tc = f₁ f₂ (ω_log/1.2) exp[−1.04 (1 + λ)/(λ − μ* (1 + 0.62 λ))], with f₁ = [1 + (λ/(2.46 (1 + 3.8 μ*)))^(3/2)]^(1/3) and f₂ = 1 + (ω₂/ω_log − 1) λ²/(λ² + (1.82 (1 + 6.3 μ*) ω₂/ω_log)²). It is zero where the denominator isn't positive. For μ* = 0.1 the denominator is 0.439, f₁ = 1.023 and f₂ = 1.009. In K, at λ and at the two ends of its bar:

| Coulomb repulsion μ*, a setting | At λ = 0.57 | At λ = 0.16 | At λ = 0.98 |
| --- | --- | --- | --- |
| 0 | 6.8 | 0.07 | 15.7 |
| 0.1 | 2.8 | under 0.01 | 9.8 |
| 0.13 | 1.9 | under 0.01 | 8.3 |
| 0.16 | 1.2 | under 0.01 | 6.9 |

The electrons' heat capacity is γT, with γ = (π²k²/3) × 0.0788 per eV and atom × (1 + λ) = 0.292 mJ/K² for a mole of atoms.

The density's relative error, 0.171, moves both factors, and λ's other errors come to 0.399, so γ's bar is 0.186 × √(0.399² + [0.171 × (1 + 2λ)]²) = 0.101 mJ/K². The smaller supercell has ω_log = 145 K.

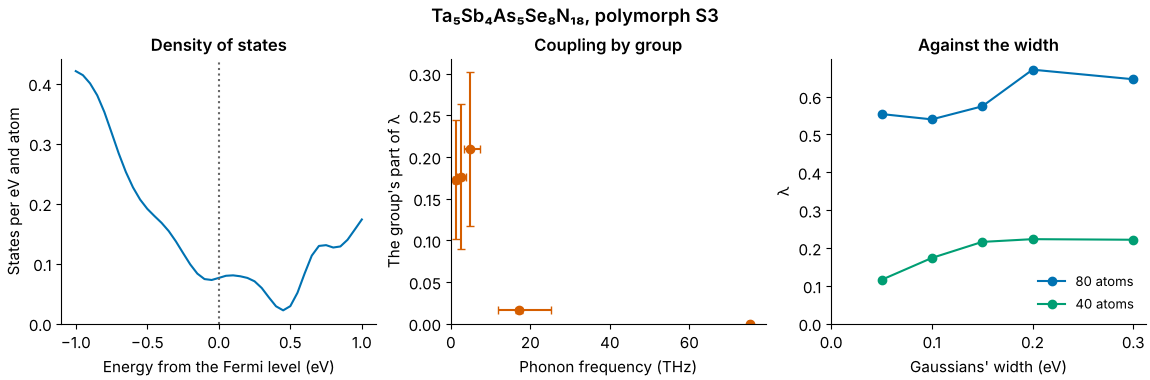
The density of states of both spins, with Gaussians of 0.1 eV (left). Each group of phonons' part of the coupling λ in the main supercell, with its range of frequencies and its sampling error (middle). The whole of λ against the width of the Gaussians that stand for the Fermi surface, at a fixed density of states (right).

### Limits

The carriers' calculation finds plasma energies of 0.00, 0.25 and 2.12 eV, so the Fermi surface is nearly flat sheets, which nest. Such a metal's coupling can drive a distortion in place of pairing, its λ need not converge as the Gaussians narrow, and the isotropic theory doesn't hold for it.

So λ, the mean phonon, the Sommerfeld coefficient and the temperatures are all formal, for an undistorted metal without moments.

The strongest group's part scatters by 77% between patterns, pooled over the 6 patterns of both supercells. The main supercell's 3 can't average that out. So λ may be well off in either direction.

The main supercell holds 2 of the phonons' wave vectors, and the smaller one Γ alone. In the smaller one, pairs of different states have 47% of the weight, against 39% in the main one, and the states' own shifts stand in for the rest.

The Coulomb repulsion μ* wasn't calculated, so the temperature is given for several settings, and always with the same mean phonon.

Every mode takes its group's mean correction to the stiffness, though the coupling itself softens the modes that couple most. Using the mean therefore tends to underestimate λ, which no bar covers.

The theory is isotropic and harmonic. Spin polarisation, spin fluctuations and spin–orbit coupling are left out, and no bar covers those or the functional's error.

Relaxed in PET-MAD the atoms moved by up to 0.38 Å, so its curvatures were taken at DFT's positions.

Modes that are imaginary or under 0.25 THz in PET-MAD, which need not be so in DFT, are left out: 1 of the supercell's 237.

### Wall time and hardware

Phonons by finite displacements in PET-MAD, supercells of 80 and 40 atoms: 99 s of wall time on 16 virtual x86-64 CPUs (Intel(R) Xeon(R) Processor @ 2.80GHz), loading included

## Ion migration in Ta5Sb4As5Se8N18, polymorph S3

Barriers to a vacancy's hops by the climbing-image nudged elastic band, in a learned interatomic potential that is given the cell's charge. It asks whether any ion moves easily enough to conduct. Only single vacancies are followed. Interstitials, the cost of making a vacancy, its trapping by dopants, grain boundaries and electronic conduction are left out, and the nuclei are classical. In the r²SCAN+rVV10 relaxation this structure had no gap, though a hybrid functional may open one. In a true metal the charges are only nominal, and a real vacancy would be screened. No run with vacancies was made. No barrier was checked in DFT.

### The cell

The hops below are between the numbered atoms of the cell as the potential relaxed it.

Relaxed again in the learned potential, the cell has 40 atoms, with a = 3.564, b = 11.573 and c = 21.659 Å, α = 96.3°, β = 93.1° and γ = 98.8°. Its volume is 21.879 Å³ per atom, 0.1% more than in r²SCAN+rVV10. This is the smallest cell with its shortest edges, and all directions below refer to it.

(This table is printed above, under “Molecular dynamics of Ta5Sb4As5Se8N18, polymorph S3”.)

### Hops of an Se vacancy

Taking out one Se ion leaves a cell of charge +2, by the nominal charges, and that was given to the potential. The box was 3×1×1 cells, with 120 sites and a width of 10.5 Å. All energies are differences at one charge. In P1 the cell's 8 Se sites are of 8 kinds, with 54 distinct hops of up to 6.5 Å. The shortest, and any others needed to join the sites, were calculated, 24 in all. A longer hop, or a way through another element's sites, can be easier, so the barriers below are upper bounds in that respect.

For each hop both ends were relaxed, and a band of seven images between them was relaxed with its highest image climbing to the saddle, until no nudged force was over 0.03 eV/Å. Each band follows, with the moving ion's fractional coordinates. Energies are measured from the lowest point of all the bands, which is the vacancy's lowest form and can lie between two sites. A band can settle on a ridge or fail to converge, so those that failed, and those within 0.25 eV of the highest crossing, were tried twice more from other starts. The lowest is kept.

Hop 2 takes the ion from the site of atom 30 in cell [−1 0 0] to that of atom 27. At the highest image its neighbours are Ta at 2.48, Ta at 2.60, Se at 3.04, N at 3.05, Se at 3.28, As at 3.49 Å.

| Path (Å) | x | y | z | Energy (eV) |
| --- | --- | --- | --- | --- |
| 0.00 | -0.416 | 0.808 | 0.754 | 0.996 |
| 0.69 | -0.389 | 0.835 | 0.758 | 1.091 |
| 1.39 | -0.352 | 0.877 | 0.752 | 1.085 |
| 2.08 | -0.339 | 0.887 | 0.747 | 1.093 |
| 2.74 | -0.266 | 0.901 | 0.728 | 1.421 |
| 3.39 | -0.145 | 0.923 | 0.713 | 1.647 |
| 3.92 | -0.039 | 0.944 | 0.705 | 1.514 |
| 4.44 | 0.066 | 0.964 | 0.699 | 1.228 |
| 4.97 | 0.118 | 0.976 | 0.696 | 1.159 |

Hop 3 takes the ion from the site of atom 30 in cell [−1 0 0] to that of atom 28. At the highest image its neighbours are Ta at 2.48, Ta at 2.57, As at 2.76, N at 2.88, Se at 2.97, Ta at 3.10 Å.

| Path (Å) | x | y | z | Energy (eV) |
| --- | --- | --- | --- | --- |
| 0.00 | -0.406 | 0.808 | 0.771 | 0.823 |
| 0.67 | -0.372 | 0.810 | 0.786 | 0.959 |
| 1.35 | -0.323 | 0.812 | 0.809 | 1.388 |
| 2.04 | -0.254 | 0.813 | 0.836 | 1.881 |
| 2.74 | -0.148 | 0.808 | 0.862 | 2.132 |
| 3.17 | -0.070 | 0.798 | 0.870 | 1.923 |
| 3.61 | 0.009 | 0.786 | 0.876 | 1.461 |
| 4.05 | 0.064 | 0.778 | 0.882 | 1.214 |
| 4.50 | 0.083 | 0.775 | 0.885 | 1.160 |

Hop 4 takes the ion from the site of atom 30 in cell [0 0 0] to that of atom 28. At the highest image its neighbours are Ta at 2.47, Ta at 2.56, As at 2.74, N at 2.88, Se at 2.97, Ta at 3.10 Å.

| Path (Å) | x | y | z | Energy (eV) |
| --- | --- | --- | --- | --- |
| 0.00 | 0.553 | 0.808 | 0.771 | 0.815 |
| 0.66 | 0.533 | 0.811 | 0.785 | 0.935 |
| 1.34 | 0.501 | 0.813 | 0.808 | 1.381 |
| 2.03 | 0.451 | 0.814 | 0.836 | 1.898 |
| 2.73 | 0.358 | 0.809 | 0.862 | 2.150 |
| 3.17 | 0.277 | 0.800 | 0.870 | 1.947 |
| 3.61 | 0.190 | 0.787 | 0.877 | 1.496 |
| 4.06 | 0.129 | 0.778 | 0.882 | 1.220 |
| 4.52 | 0.108 | 0.775 | 0.885 | 1.159 |

Hop 5 takes the ion from the site of atom 25 in cell [−1 0 0] to that of atom 25. At the highest image its neighbours are Sb at 2.37, N at 3.37, As at 3.39, N at 3.57, N at 3.72, As at 3.76 Å.

| Path (Å) | x | y | z | Energy (eV) |
| --- | --- | --- | --- | --- |
| 0.00 | -0.048 | 0.171 | 0.192 | 0.580 |
| 0.71 | -0.022 | 0.165 | 0.196 | 0.624 |
| 1.41 | 0.085 | 0.163 | 0.206 | 1.172 |
| 2.11 | 0.236 | 0.177 | 0.214 | 1.484 |
| 2.80 | 0.413 | 0.180 | 0.218 | 1.621 |
| 3.47 | 0.582 | 0.178 | 0.213 | 1.489 |
| 4.16 | 0.713 | 0.165 | 0.206 | 1.183 |
| 4.85 | 0.814 | 0.168 | 0.195 | 0.642 |
| 5.55 | 0.837 | 0.171 | 0.191 | 0.625 |

Hop 9 takes the ion from the site of atom 26 in cell [−1 0 0] to that of atom 26. At the highest image its neighbours are Ta at 2.75, Se at 2.85, Ta at 2.90, N at 3.03, N at 3.11, N at 3.14 Å.

| Path (Å) | x | y | z | Energy (eV) |
| --- | --- | --- | --- | --- |
| 0.00 | -0.472 | 0.504 | 0.925 | 0.869 |
| 0.69 | -0.438 | 0.502 | 0.924 | 0.885 |
| 1.37 | -0.312 | 0.495 | 0.919 | 1.201 |
| 2.04 | -0.162 | 0.479 | 0.915 | 1.711 |
| 2.72 | -0.010 | 0.467 | 0.916 | 1.813 |
| 3.39 | 0.150 | 0.487 | 0.917 | 1.545 |
| 4.06 | 0.317 | 0.500 | 0.922 | 1.016 |
| 4.76 | 0.404 | 0.504 | 0.925 | 0.878 |
| 5.47 | 0.420 | 0.503 | 0.925 | 0.870 |

Hop 10 takes the ion from the site of atom 28 in cell [−1 0 0] to that of atom 28. At the highest image its neighbours are Ta at 2.52, As at 2.78, Ta at 2.93, As at 3.05, Ta at 3.06, Se at 3.17 Å.

| Path (Å) | x | y | z | Energy (eV) |
| --- | --- | --- | --- | --- |
| 0.00 | -0.899 | 0.770 | 0.892 | 0.816 |
| 0.63 | -0.853 | 0.773 | 0.892 | 0.908 |
| 1.27 | -0.730 | 0.784 | 0.895 | 1.340 |
| 1.93 | -0.575 | 0.795 | 0.895 | 1.756 |
| 2.60 | -0.403 | 0.801 | 0.894 | 1.889 |
| 3.33 | -0.226 | 0.793 | 0.898 | 1.670 |
| 4.07 | -0.065 | 0.783 | 0.897 | 1.240 |
| 4.81 | 0.051 | 0.771 | 0.894 | 0.901 |
| 5.54 | 0.091 | 0.770 | 0.892 | 0.822 |

Hop 12 takes the ion from the site of atom 31 in cell [−1 0 0] to that of atom 31. At the highest image its neighbours are Sb at 2.62, Sb at 2.62, Sb at 2.88, Sb at 3.39, As at 3.86, As at 3.86 Å. The tries that converged had saddles at 1.125, 1.126 and 1.128 eV.

| Path (Å) | x | y | z | Energy (eV) |
| --- | --- | --- | --- | --- |
| 0.00 | -0.261 | 0.758 | 0.101 | 0.000 |
| 0.87 | -0.235 | 0.748 | 0.098 | 0.157 |
| 1.75 | -0.156 | 0.743 | 0.099 | 0.748 |
| 2.63 | -0.019 | 0.745 | 0.107 | 0.960 |
| 3.51 | 0.159 | 0.750 | 0.111 | 1.125 |
| 4.40 | 0.334 | 0.746 | 0.107 | 0.962 |
| 5.30 | 0.461 | 0.744 | 0.099 | 0.729 |
| 6.19 | 0.539 | 0.750 | 0.098 | 0.163 |
| 7.07 | 0.575 | 0.760 | 0.101 | 0.001 |

A hop's forward barrier is its saddle less its start, and its backward one the saddle less its end. The last column is the furthest that any other atom ends from where it began, which is large when the hop rearranges its surroundings.

| Hop | Length (Å) | Start (eV) | Saddle (eV) | End (eV) | Forward (eV) | Back (eV) | Steps | Others move (Å) |
| --- | --- | --- | --- | --- | --- | --- | --- | --- |
| 1 | 3.24 | did not converge |  |  |  |  |  |  |
| 2 | 3.24 | 0.996 | 1.647 | 1.159 | 0.651 | 0.488 | 210 | 0.46 |
| 3 | 3.43 | 0.823 | 2.132 | 1.160 | 1.309 | 0.972 | 139 | 0.49 |
| 4 | 3.44 | 0.815 | 2.150 | 1.159 | 1.335 | 0.991 | 165 | 0.47 |
| 5 | 3.56 | 0.580 | 1.621 | 0.625 | 1.040 | 0.996 | 371 | 0.41 |
| 6 | 3.56 | did not converge |  |  |  |  |  |  |
| 7 | 3.56 | did not converge |  |  |  |  |  |  |
| 8 | 3.56 | did not converge |  |  |  |  |  |  |
| 9 | 3.56 | 0.869 | 1.813 | 0.870 | 0.943 | 0.943 | 297 | 0.62 |
| 10 | 3.56 | 0.816 | 1.889 | 0.822 | 1.073 | 1.067 | 345 | 0.48 |
| 11 | 3.56 | did not converge |  |  |  |  |  |  |
| 12 | 3.56 | 0.000 | 1.125 | 0.001 | 1.125 | 1.124 | 199 | 1.87 |
| 13 | 3.61 | did not converge |  |  |  |  |  |  |
| 14 | 3.61 | did not converge |  |  |  |  |  |  |
| 15 | 3.73 | did not converge |  |  |  |  |  |  |
| 16 | 3.73 | did not converge |  |  |  |  |  |  |
| 17 | 4.39 | did not converge |  |  |  |  |  |  |
| 18 | 4.54 | did not converge |  |  |  |  |  |  |
| 19 | 4.89 | did not converge |  |  |  |  |  |  |
| 20 | 4.89 | did not converge |  |  |  |  |  |  |
| 21 | 4.98 | did not converge |  |  |  |  |  |  |
| 22 | 5.20 | did not converge |  |  |  |  |  |  |
| 23 | 5.25 | did not converge |  |  |  |  |  |  |
| 24 | 5.25 | did not converge |  |  |  |  |  |  |

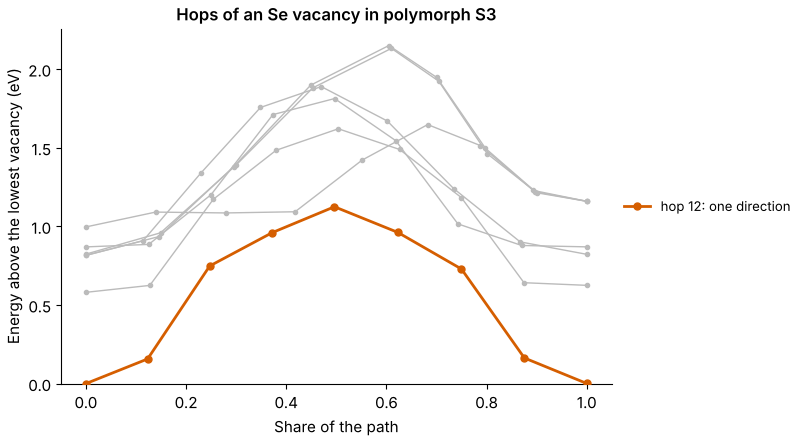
The energy along 7 hops of an Se vacancy in polymorph S3, with a point for each image of the band. The coloured ones are those that first open a way across the crystal.

The ends also give a vacancy's energy on each kind of site. Where the lowest and highest differ, the vacancy can relax in more than one way.

| Atoms | Lowest end (eV) | Highest end (eV) |
| --- | --- | --- |
| 31 | 0.000 | 0.001 |
| 25 | 0.580 | 0.625 |
| 28 | 0.815 | 0.823 |
| 26 | 0.869 | 0.870 |
| 27 | 0.996 | 0.996 |
| 30 | 1.159 | 1.160 |

An easy hop may only rattle a vacancy between two sites. So the hops and their copies under the symmetry were added in order of their saddles, until they joined a site to its own image in another cell. That saddle, measured from the lowest vacancy, is the barrier to crossing the crystal.

| Crosses | Barrier (eV) | Set by hop |
| --- | --- | --- |
| along [1 0 0] | 1.125 | 12 |

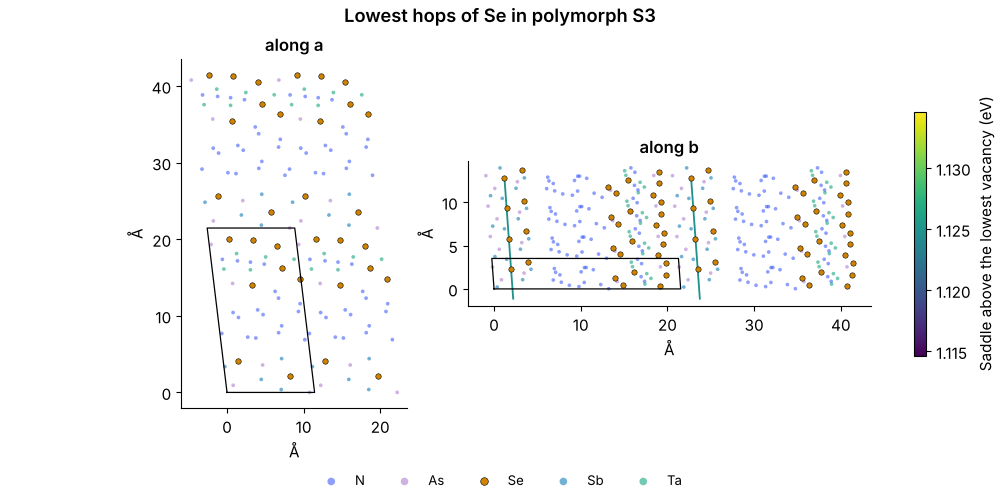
The Se sites of polymorph S3 (outlined) and the hops between them whose saddles lie at most 1.12 eV above the lowest vacancy, drawn as straight lines and coloured by that height. They cross the crystal along [1 0 0]. The black outline is the smallest cell (a, b, c = 3.56, 11.57, 21.66 Å; α, β, γ = 96°, 93°, 99°), whose axes needn't be the conventional cell's. Hops that overlap in projection may lie at different depths.

An Se vacancy crosses the crystal along [1 0 0] over 1.12 eV. The barrier in another direction isn't known, as the bands that would join the sites that way did not converge. Of the 24 bands, 17 did not converge and are left out, so an easier way may exist.

With no vacancies put in, the molecular dynamics of the perfect crystal resolved a D for Se at 1225 K. At 1225 K it was 2.9 × 10⁻⁶ cm²/s, with 13 of 64 atoms beyond 2 Å and 3 beyond 6 Å. Of the other atoms 59% went beyond 2 Å, so this may be a part of the box that slid, and not this ion's own motion.

### Hops of an N vacancy

Taking out one N ion leaves a cell of charge +3, by the nominal charges, and that was given to the potential. The box was 3×1×1 cells, with 120 sites and a width of 10.5 Å. All energies are differences at one charge. In P1 the cell's 18 N sites are of 18 kinds, with 284 distinct hops of up to 6.5 Å. The shortest, and any others needed to join the sites, were calculated, 49 in all. A longer hop, or a way through another element's sites, can be easier, so the barriers below are upper bounds in that respect.

For each hop both ends were relaxed, and a band of seven images between them was relaxed with its highest image climbing to the saddle, until no nudged force was over 0.03 eV/Å. Each band follows, with the moving ion's fractional coordinates. Energies are measured from the lowest point of all the bands, which is the vacancy's lowest form and can lie between two sites. A band can settle on a ridge or fail to converge, so those that failed, and those within 0.25 eV of the highest crossing, were tried twice more from other starts. The lowest is kept.

Hop 1 takes the ion from the site of atom 10 in cell [0 0 0] to that of atom 8. At the highest image its neighbours are N at 3.26, N at 3.32, N at 3.35, N at 3.38, N at 3.41, N at 3.45 Å.

| Path (Å) | x | y | z | Energy (eV) |
| --- | --- | --- | --- | --- |
| 0.00 | 0.098 | 0.215 | 0.459 | 5.075 |
| 0.12 | 0.112 | 0.211 | 0.462 | 5.072 |
| 0.23 | 0.128 | 0.207 | 0.466 | 5.072 |
| 0.33 | 0.143 | 0.204 | 0.469 | 5.072 |
| 0.43 | 0.156 | 0.202 | 0.472 | 5.072 |
| 0.51 | 0.164 | 0.200 | 0.475 | 5.073 |
| 0.58 | 0.167 | 0.198 | 0.477 | 5.073 |
| 0.66 | 0.167 | 0.197 | 0.480 | 5.073 |
| 0.73 | 0.168 | 0.195 | 0.482 | 5.075 |

Hop 2 takes the ion from the site of atom 16 in cell [0 0 0] to that of atom 3. At the highest image its neighbours are N at 3.21, N at 3.25, N at 3.31, N at 3.35, N at 3.36, N at 3.37 Å.

| Path (Å) | x | y | z | Energy (eV) |
| --- | --- | --- | --- | --- |
| 0.00 | 0.667 | 0.476 | 0.493 | 5.055 |
| 0.15 | 0.647 | 0.482 | 0.490 | 5.051 |
| 0.30 | 0.622 | 0.489 | 0.489 | 5.051 |
| 0.44 | 0.600 | 0.495 | 0.488 | 5.053 |
| 0.56 | 0.585 | 0.499 | 0.487 | 5.054 |
| 0.68 | 0.578 | 0.503 | 0.485 | 5.054 |
| 0.80 | 0.579 | 0.506 | 0.482 | 5.054 |
| 0.91 | 0.590 | 0.507 | 0.479 | 5.056 |
| 1.02 | 0.590 | 0.509 | 0.477 | 5.060 |

Hop 3 takes the ion from the site of atom 13 in cell [0 0 0] to that of atom 12. At the highest image its neighbours are N at 3.36, N at 3.39, N at 3.44, N at 3.44, N at 3.53, N at 3.62 Å.

| Path (Å) | x | y | z | Energy (eV) |
| --- | --- | --- | --- | --- |
| 0.00 | 0.144 | 0.713 | 0.395 | 5.090 |
| 0.14 | 0.151 | 0.707 | 0.389 | 5.087 |
| 0.28 | 0.157 | 0.700 | 0.384 | 5.087 |
| 0.41 | 0.163 | 0.694 | 0.379 | 5.087 |
| 0.52 | 0.168 | 0.689 | 0.375 | 5.087 |
| 0.62 | 0.173 | 0.684 | 0.371 | 5.088 |
| 0.70 | 0.180 | 0.681 | 0.369 | 5.089 |
| 0.77 | 0.188 | 0.681 | 0.368 | 5.091 |
| 0.84 | 0.192 | 0.679 | 0.368 | 5.093 |

Hop 4 takes the ion from the site of atom 6 in cell [0 −1 0] to that of atom 1. At the highest image its neighbours are N at 3.42, N at 3.45, N at 3.53, N at 3.59, Sb at 3.63, N at 3.70 Å.

| Path (Å) | x | y | z | Energy (eV) |
| --- | --- | --- | --- | --- |
| 0.00 | 0.336 | -0.028 | 0.323 | 5.092 |
| 0.09 | 0.352 | -0.024 | 0.325 | 5.090 |
| 0.18 | 0.369 | -0.020 | 0.328 | 5.089 |
| 0.26 | 0.384 | -0.015 | 0.330 | 5.088 |
| 0.35 | 0.395 | -0.010 | 0.332 | 5.087 |
| 0.43 | 0.403 | -0.005 | 0.335 | 5.087 |
| 0.52 | 0.408 | 0.001 | 0.337 | 5.087 |
| 0.61 | 0.410 | 0.007 | 0.340 | 5.086 |
| 0.69 | 0.412 | 0.012 | 0.343 | 5.087 |

Hop 5 takes the ion from the site of atom 14 in cell [0 0 0] to that of atom 11. At the highest image its neighbours are N at 3.29, N at 3.34, N at 3.41, N at 3.42, N at 3.45, N at 3.48 Å.

| Path (Å) | x | y | z | Energy (eV) |
| --- | --- | --- | --- | --- |
| 0.00 | 0.649 | 0.956 | 0.537 | 5.102 |
| 0.12 | 0.653 | 0.951 | 0.533 | 5.101 |
| 0.23 | 0.656 | 0.945 | 0.529 | 5.101 |
| 0.34 | 0.660 | 0.940 | 0.524 | 5.102 |
| 0.45 | 0.663 | 0.935 | 0.520 | 5.102 |
| 0.54 | 0.667 | 0.932 | 0.516 | 5.103 |
| 0.64 | 0.671 | 0.929 | 0.512 | 5.104 |
| 0.72 | 0.675 | 0.927 | 0.508 | 5.105 |
| 0.81 | 0.678 | 0.926 | 0.505 | 5.107 |

Hop 6 takes the ion from the site of atom 15 in cell [0 0 0] to that of atom 5. At the highest image its neighbours are N at 3.22, N at 3.47, N at 3.49, N at 3.56, N at 3.58, As at 3.63 Å.

| Path (Å) | x | y | z | Energy (eV) |
| --- | --- | --- | --- | --- |
| 0.00 | 0.644 | 0.384 | 0.330 | 5.074 |
| 0.12 | 0.642 | 0.375 | 0.331 | 5.072 |
| 0.23 | 0.641 | 0.365 | 0.333 | 5.072 |
| 0.34 | 0.638 | 0.357 | 0.334 | 5.072 |
| 0.44 | 0.631 | 0.349 | 0.335 | 5.072 |
| 0.53 | 0.619 | 0.342 | 0.335 | 5.072 |
| 0.62 | 0.603 | 0.336 | 0.335 | 5.072 |
| 0.70 | 0.585 | 0.331 | 0.334 | 5.072 |
| 0.79 | 0.567 | 0.326 | 0.333 | 5.073 |

Hop 7 takes the ion from the site of atom 17 in cell [0 0 0] to that of atom 2. At the highest image its neighbours are N at 3.29, N at 3.31, N at 3.44, Se at 3.51, Se at 3.57, Se at 3.59 Å.

| Path (Å) | x | y | z | Energy (eV) |
| --- | --- | --- | --- | --- |
| 0.00 | 0.113 | 0.716 | 0.586 | 5.090 |
| 0.10 | 0.108 | 0.714 | 0.590 | 5.089 |
| 0.20 | 0.102 | 0.712 | 0.594 | 5.089 |
| 0.30 | 0.094 | 0.709 | 0.598 | 5.090 |
| 0.41 | 0.083 | 0.706 | 0.601 | 5.091 |
| 0.52 | 0.071 | 0.703 | 0.605 | 5.093 |
| 0.63 | 0.056 | 0.699 | 0.608 | 5.094 |
| 0.75 | 0.040 | 0.696 | 0.612 | 5.096 |
| 0.87 | 0.023 | 0.692 | 0.615 | 5.100 |

Hop 9 takes the ion from the site of atom 9 in cell [1 0 0] to that of atom 4. At the highest image its neighbours are Ta at 1.91, Ta at 1.93, Ta at 2.38, N at 2.49, N at 2.82, Ta at 2.91 Å.

| Path (Å) | x | y | z | Energy (eV) |
| --- | --- | --- | --- | --- |
| 0.00 | 1.353 | 0.436 | 0.795 | 1.047 |
| 0.45 | 1.353 | 0.435 | 0.795 | 0.975 |
| 0.90 | 1.346 | 0.431 | 0.792 | 0.996 |
| 1.35 | 1.308 | 0.411 | 0.788 | 1.541 |
| 1.78 | 1.241 | 0.386 | 0.785 | 2.009 |
| 2.78 | 1.031 | 0.336 | 0.788 | 0.726 |
| 3.78 | 0.899 | 0.313 | 0.796 | 0.000 |
| 4.80 | 0.897 | 0.313 | 0.796 | 0.105 |
| 5.80 | 0.856 | 0.307 | 0.801 | 0.575 |

Hop 10 takes the ion from the site of atom 9 in cell [1 0 0] to that of atom 7. At the highest image its neighbours are Ta at 1.88, Ta at 1.90, N at 2.70, N at 2.76, N at 2.78, Ta at 2.86 Å. The tries that converged had saddles at 0.929, 0.933 and 0.939 eV.

| Path (Å) | x | y | z | Energy (eV) |
| --- | --- | --- | --- | --- |
| 0.00 | 1.342 | 0.470 | 0.788 | 0.679 |
| 0.47 | 1.326 | 0.487 | 0.781 | 0.711 |
| 0.93 | 1.287 | 0.508 | 0.776 | 0.785 |
| 1.39 | 1.212 | 0.527 | 0.778 | 0.929 |
| 1.82 | 1.144 | 0.546 | 0.779 | 0.776 |
| 2.25 | 1.075 | 0.564 | 0.781 | 0.397 |
| 2.71 | 1.025 | 0.581 | 0.783 | 0.148 |
| 3.17 | 1.015 | 0.583 | 0.781 | 0.248 |
| 3.64 | 0.998 | 0.588 | 0.781 | 0.573 |

Hop 11 takes the ion from the site of atom 9 in cell [0 0 0] to that of atom 7. At the highest image its neighbours are Ta at 1.88, Ta at 1.89, N at 2.71, N at 2.74, N at 2.76, Ta at 2.90 Å. The tries that converged had saddles at 0.879, 0.882 and 0.883 eV.

| Path (Å) | x | y | z | Energy (eV) |
| --- | --- | --- | --- | --- |
| 0.00 | 0.478 | 0.472 | 0.787 | 0.678 |
| 0.35 | 0.500 | 0.485 | 0.781 | 0.674 |
| 0.70 | 0.529 | 0.499 | 0.776 | 0.669 |
| 1.03 | 0.594 | 0.514 | 0.777 | 0.789 |
| 1.37 | 0.665 | 0.527 | 0.779 | 0.879 |
| 1.88 | 0.771 | 0.549 | 0.780 | 0.665 |
| 2.40 | 0.874 | 0.571 | 0.783 | 0.229 |
| 2.91 | 0.918 | 0.584 | 0.782 | 0.197 |
| 3.44 | 0.937 | 0.588 | 0.781 | 0.570 |

Hop 12 takes the ion from the site of atom 18 in cell [1 0 0] to that of atom 4. At the highest image its neighbours are Ta at 1.87, Ta at 1.94, N at 2.71, N at 2.80, N at 2.85, Ta at 2.93 Å.

| Path (Å) | x | y | z | Energy (eV) |
| --- | --- | --- | --- | --- |
| 0.00 | 1.203 | 0.132 | 0.806 | 1.025 |
| 0.66 | 1.207 | 0.132 | 0.807 | 0.958 |
| 1.30 | 1.158 | 0.136 | 0.805 | 1.096 |
| 1.91 | 1.082 | 0.165 | 0.804 | 2.363 |
| 2.51 | 1.019 | 0.201 | 0.801 | 2.853 |
| 3.29 | 0.920 | 0.245 | 0.801 | 2.023 |
| 4.06 | 0.860 | 0.273 | 0.800 | 1.397 |
| 4.85 | 0.846 | 0.279 | 0.799 | 1.395 |
| 5.63 | 0.849 | 0.281 | 0.800 | 1.438 |

Hop 13 takes the ion from the site of atom 18 in cell [0 0 0] to that of atom 4. At the highest image its neighbours are Ta at 1.86, Ta at 1.94, N at 2.73, N at 2.81, N at 2.82, Se at 2.96 Å.

| Path (Å) | x | y | z | Energy (eV) |
| --- | --- | --- | --- | --- |
| 0.00 | 0.296 | 0.131 | 0.806 | 1.019 |
| 0.42 | 0.305 | 0.133 | 0.805 | 1.094 |
| 0.84 | 0.327 | 0.135 | 0.804 | 1.240 |
| 1.28 | 0.388 | 0.150 | 0.803 | 1.964 |
| 1.74 | 0.452 | 0.174 | 0.801 | 2.689 |
| 2.20 | 0.530 | 0.200 | 0.801 | 2.919 |
| 2.92 | 0.664 | 0.241 | 0.800 | 2.276 |
| 3.63 | 0.765 | 0.272 | 0.799 | 1.468 |
| 4.35 | 0.791 | 0.279 | 0.799 | 1.396 |

Hop 49 takes the ion from the site of atom 7 in cell [−1 0 0] to that of atom 2. At the highest image its neighbours are Ta at 1.95, Ta at 2.01, Ta at 2.01, N at 2.52, N at 2.52, N at 2.56 Å.

| Path (Å) | x | y | z | Energy (eV) |
| --- | --- | --- | --- | --- |
| 0.00 | -0.027 | 0.599 | 0.779 | 5.090 |
| 0.67 | -0.030 | 0.600 | 0.777 | 5.085 |
| 1.33 | -0.029 | 0.600 | 0.777 | 5.104 |
| 1.99 | -0.028 | 0.601 | 0.779 | 5.237 |
| 2.66 | -0.025 | 0.604 | 0.783 | 5.444 |
| 4.09 | -0.034 | 0.616 | 0.731 | 2.143 |
| 5.54 | -0.055 | 0.598 | 0.684 | 0.984 |
| 6.98 | -0.032 | 0.648 | 0.650 | 0.783 |
| 8.44 | 0.003 | 0.685 | 0.613 | 0.679 |

A hop's forward barrier is its saddle less its start, and its backward one the saddle less its end. The last column is the furthest that any other atom ends from where it began, which is large when the hop rearranges its surroundings.

| Hop | Length (Å) | Start (eV) | Saddle (eV) | End (eV) | Forward (eV) | Back (eV) | Steps | Others move (Å) |
| --- | --- | --- | --- | --- | --- | --- | --- | --- |
| 1 | 1.10 | 5.075 | 5.075 | 5.075 | 0.000 | 0.000 | 68 | 0.09 |
| 2 | 1.10 | 5.055 | 5.060 | 5.060 | 0.005 | 0.000 | 166 | 0.14 |
| 3 | 1.10 | 5.090 | 5.093 | 5.093 | 0.003 | 0.000 | 93 | 0.08 |
| 4 | 1.10 | 5.092 | 5.092 | 5.087 | 0.000 | 0.005 | 31 | 0.12 |
| 5 | 1.10 | 5.102 | 5.107 | 5.107 | 0.004 | 0.000 | 33 | 0.08 |
| 6 | 1.10 | 5.074 | 5.074 | 5.073 | 0.000 | 0.001 | 34 | 0.07 |
| 7 | 1.10 | 5.090 | 5.100 | 5.100 | 0.010 | 0.000 | 31 | 0.10 |
| 8 | 2.46 | did not converge |  |  |  |  |  |  |
| 9 | 2.46 | 1.047 | 2.009 | 0.575 | 0.962 | 1.434 | 386 | 0.43 |
| 10 | 2.55 | 0.679 | 0.929 | 0.573 | 0.250 | 0.357 | 164 | 0.41 |
| 11 | 2.55 | 0.678 | 0.879 | 0.570 | 0.201 | 0.309 | 103 | 0.38 |
| 12 | 2.67 | 1.025 | 2.853 | 1.438 | 1.828 | 1.415 | 390 | 0.64 |
| 13 | 2.67 | 1.019 | 2.919 | 1.396 | 1.899 | 1.523 | 164 | 0.72 |
| 14 | 3.14 | did not converge |  |  |  |  |  |  |
| 15 | 3.16 | did not converge |  |  |  |  |  |  |
| 16 | 3.21 | did not converge |  |  |  |  |  |  |
| 17 | 3.22 | did not converge |  |  |  |  |  |  |
| 18 | 3.23 | did not converge |  |  |  |  |  |  |
| 19 | 3.23 | did not converge |  |  |  |  |  |  |
| 20 | 3.24 | did not converge |  |  |  |  |  |  |
| 21 | 3.24 | did not converge |  |  |  |  |  |  |
| 22 | 3.28 | did not converge |  |  |  |  |  |  |
| 23 | 3.28 | did not converge |  |  |  |  |  |  |
| 24 | 3.29 | did not converge |  |  |  |  |  |  |
| 25 | 3.29 | did not converge |  |  |  |  |  |  |
| 26 | 3.30 | did not converge |  |  |  |  |  |  |
| 27 | 3.32 | did not converge |  |  |  |  |  |  |
| 28 | 3.33 | did not converge |  |  |  |  |  |  |
| 29 | 3.36 | did not converge |  |  |  |  |  |  |
| 30 | 3.37 | did not converge |  |  |  |  |  |  |
| 31 | 3.37 | did not converge |  |  |  |  |  |  |
| 32 | 3.37 | did not converge |  |  |  |  |  |  |
| 33 | 3.38 | did not converge |  |  |  |  |  |  |
| 34 | 3.38 | did not converge |  |  |  |  |  |  |
| 35 | 3.40 | did not converge |  |  |  |  |  |  |
| 36 | 3.40 | did not converge |  |  |  |  |  |  |
| 37 | 3.41 | did not converge |  |  |  |  |  |  |
| 38 | 3.42 | did not converge |  |  |  |  |  |  |
| 39 | 3.44 | did not converge |  |  |  |  |  |  |
| 40 | 3.45 | did not converge |  |  |  |  |  |  |
| 41 | 3.45 | did not converge |  |  |  |  |  |  |
| 42 | 3.46 | did not converge |  |  |  |  |  |  |
| 43 | 3.46 | did not converge |  |  |  |  |  |  |
| 44 | 3.49 | did not converge |  |  |  |  |  |  |
| 45 | 3.52 | did not converge |  |  |  |  |  |  |
| 46 | 3.53 | did not converge |  |  |  |  |  |  |
| 47 | 3.54 | did not converge |  |  |  |  |  |  |
| 48 | 3.54 | did not converge |  |  |  |  |  |  |
| 49 | 3.83 | 5.090 | 5.444 | 0.679 | 0.354 | 4.765 | 398 | 0.42 |

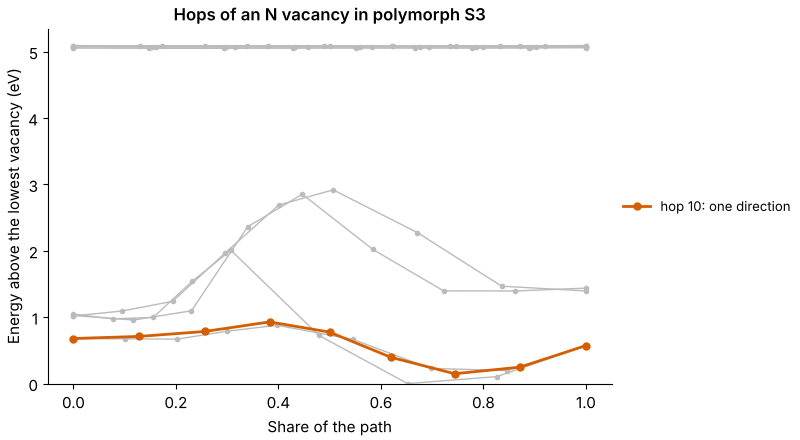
The energy along the ten lowest hops of an N vacancy in polymorph S3, with a point for each image of the band. The coloured ones are those that first open a way across the crystal.

The ends also give a vacancy's energy on each kind of site. Where the lowest and highest differ, the vacancy can relax in more than one way.

| Atoms | Lowest end (eV) | Highest end (eV) |
| --- | --- | --- |
| 9 | 0.570 | 0.575 |
| 7 | 0.678 | 0.679 |
| 4 | 1.019 | 1.047 |
| 18 | 1.396 | 1.438 |
| 3 | 5.055 | 5.055 |
| 16 | 5.060 | 5.060 |
| 15 | 5.073 | 5.073 |
| 5 | 5.074 | 5.074 |
| 10 | 5.075 | 5.075 |
| 8 | 5.075 | 5.075 |
| 6 | 5.087 | 5.087 |
| 2 | 5.090 | 5.090 |
| 12 | 5.090 | 5.090 |
| 1 | 5.092 | 5.092 |
| 13 | 5.093 | 5.093 |
| 17 | 5.100 | 5.100 |
| 11 | 5.102 | 5.102 |
| 14 | 5.107 | 5.107 |

An easy hop may only rattle a vacancy between two sites. So the hops and their copies under the symmetry were added in order of their saddles, until they joined a site to its own image in another cell. That saddle, measured from the lowest vacancy, is the barrier to crossing the crystal.

| Crosses | Barrier (eV) | Set by hop |
| --- | --- | --- |
| along [1 0 0] | 0.929 | 10 |

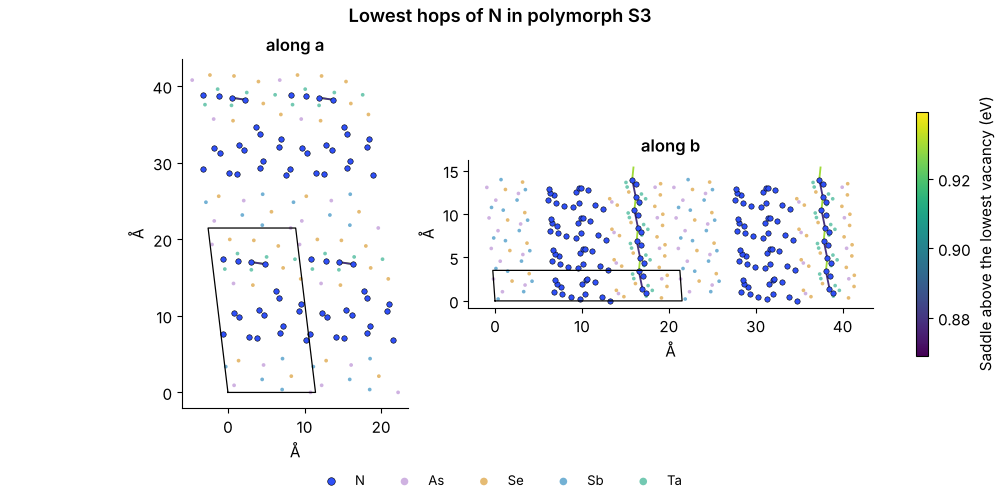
The N sites of polymorph S3 (outlined) and the hops between them whose saddles lie at most 0.93 eV above the lowest vacancy, drawn as straight lines and coloured by that height. They cross the crystal along [1 0 0]. The black outline is the smallest cell (a, b, c = 3.56, 11.57, 21.66 Å; α, β, γ = 96°, 93°, 99°), whose axes needn't be the conventional cell's. Hops that overlap in projection may lie at different depths.

A vacancy's strain and charge reach its images, so the limiting hop was found again in 5×2×1 cells (400 sites, 17.6 Å wide). The largest of the changes in a hop's forward barrier, its backward barrier and its saddle's height above the band's lowest point is taken as the error, or 0.01 eV if it's less.

| Hop | The band's energies in the larger box (eV) | Forward and back there (eV) | In the first box (eV) |
| --- | --- | --- | --- |
| 10 | 0.000, -0.034, -0.093, 0.121, -0.192, -0.600, -0.559, -0.235, -0.188 | 0.121, 0.308 | 0.250, 0.357 |

An N vacancy crosses the crystal along [1 0 0] over 0.93 ± 0.13 eV. The error is the change in the limiting hop's own barrier in a larger box,
  though a way in more directions may need an earlier row's hop too, and share its error. It leaves out any change in that hop's height above the lowest vacancy, and the potential's own error. The barrier in another direction isn't known, as the bands that would join the sites that way did not converge. Of the 49 bands, 36 did not converge and are left out, so an easier way may exist.

With no vacancies put in, the molecular dynamics of the perfect crystal resolved a D for N at 300, 600, 900 and 1225 K. At 1225 K it was 4.5 × 10⁻⁴ cm²/s, with 112 of 144 atoms beyond 2 Å and 107 beyond 6 Å. Of the other atoms 30% went beyond 2 Å, so this may be a part of the box that slid, and not this ion's own motion.

The bands of polymorph S3 start from the undistorted cell, and after molecular dynamics at 300 K the crystal relaxes to a form 1.5 meV per atom below its undistorted cell, in which the barriers may differ.

N has a bond to N at 14 of its 18 sites, so the cell's charge, taken from its nominal one, needn't be that of a vacancy there.

## Field gradients at the nuclei of Ta5Sb4As5Se8N18, polymorph S3

A nucleus with a spin above 1/2 isn't spherical, so its energy depends on its direction in the gradient of the electric field at its site. That gradient is a traceless tensor, zero at a cubic site, and comes mostly from the atom's own p and d electrons close to the nucleus. It is therefore a sensitive mark of how a site is bonded. Its principal values are ordered so that |Vxx| ≤ |Vyy| ≤ |Vzz|, and it is described by Vzz and the asymmetry η = |Vxx − Vyy|/|Vzz|. The sign of Vzz means little where η is near 1.

VASP finds the tensor from the all-electron density that the PAW method rebuilds inside each atom. The structures are held as they were relaxed in r²SCAN+rVV10, and the dispersion term, which hardly touches the density, is left out here. Each run is made in r²SCAN and again in LAK, a meta-GGA of another design, and the difference is the error bar. Each functional has its own zero of total energy, so the two energies can't be compared. The bar shows how far a value hangs on the functional, and leaves out the error of the structure, vibrations and spin–orbit coupling. Like atoms' values are averaged. A gradient under 0.005×10²¹ V/m² is within the numerical noise, and gets no η or coupling.

The coupling C_Q = eQVzz/h sets the levels of H = h C_Q [3Iz² − I(I + 1) + η(Ix² − Iy²)]/(4I(2I − 1)), whose transitions in no magnetic field are the lines of quadrupole resonance. Nuclear constants, which are inputs: ¹⁴N, spin 1, Q = 20.44 mb; ⁷⁵As, spin 3/2, Q = 311 mb; ¹²¹Sb, spin 5/2, Q = -543 mb; ¹⁸¹Ta, spin 7/2, Q = 3170 mb. The usual NMR nuclei of Se have no quadrupole moment, so their gradients split no NMR line.

Polymorph S3 has the space group P1 and 40 atoms in its cell. Taken as metals: Ta5Sb4As5Se8N18, Ta2N3, As.

For reference, Ta2N3, N2, Sb2Se3, As and As2Se3 are relaxed in the same way and put through the same calculation. They made up the lowest mixture of competing phases at 0 K in the learned potential of the structure search. DFT may favour another mixture, so a sample that split could hold other phases, with other spectra.

### Ta5Sb4As5Se8N18, polymorph S3

Within 0.02 Å its space group is P1, and its cell of 40 atoms has these vectors in Å, which fix x, y and z: a₁ = (3.5757, -0.0004, 0.0004); a₂ = (-1.7878, 11.4896, 0.0023); a₃ = (-1.2081, -2.7072, 21.2873). Each atom's number in VASP's tables for this cell (a supercell has its own), its site and its fractional coordinates are:

```
  1 N1    0.45817 0.02073 0.36030
  2 N2    0.01639 0.68863 0.61435
  3 N3    0.55348 0.51958 0.47286
  4 N4    0.82769 0.29948 0.79752
  5 N5    0.55244 0.31330 0.33886
  6 N6    0.28520 0.95790 0.32382
  7 N7    0.97129 0.59933 0.77831
  8 N8    0.21921 0.17868 0.48639
  9 N9    0.39811 0.44582 0.78960
 10 N10   0.08153 0.23510 0.45797
 11 N11   0.70742 0.92787 0.49286
 12 N12   0.21864 0.66897 0.36514
 13 N13   0.11410 0.71744 0.40569
 14 N14   0.62417 0.95998 0.53927
 15 N15   0.66699 0.40415 0.33281
 16 N16   0.70344 0.46464 0.50045
 17 N17   0.14872 0.71448 0.57212
 18 N18   0.24576 0.12994 0.80664
 19 As1   0.23719 0.21221 0.65994
 20 As2   0.72143 0.94712 0.00189
 21 As3   0.30408 0.08239 0.04620
 22 As4   0.72448 0.02206 0.89947
 23 As5   0.52161 0.44699 0.17086
 24 Se1   0.34190 0.42980 0.64810
 25 Se2   0.89774 0.16456 0.20095
 26 Se3   0.47216 0.50668 0.92372
 27 Se4   0.13371 0.98597 0.68689
 28 Se5   0.09903 0.77874 0.88907
 29 Se6   0.83918 0.23291 0.92924
 30 Se7   0.56463 0.80074 0.75449
 31 Se8   0.65133 0.74574 0.10163
 32 Sb1   0.30802 0.01244 0.16135
 33 Sb2   0.06093 0.62143 0.01903
 34 Sb3   0.64834 0.67232 0.20988
 35 Sb4   0.97272 0.40829 0.08274
 36 Ta1   0.15636 0.94955 0.80810
 37 Ta2   0.49987 0.62754 0.82135
 38 Ta3   0.87615 0.43346 0.74265
 39 Ta4   0.34337 0.30036 0.84259
 40 Ta5   0.72774 0.13358 0.74726
```

| Site | Atoms in the cell | Neighbours (within 1.2 times either atom's nearest, as they are or scaled by covalent radii, with no atom but hydrogen between; a cation among anions lists only those) |
| --- | --- | --- |
| N1 | 1 | 1 N at 1.10 Å |
| N2 | 1 | 1 N at 1.10 Å |
| N3 | 1 | 1 N at 1.10 Å |
| N4 | 1 | 4 Ta at 2.03–2.07 Å |
| N5 | 1 | 1 N at 1.10 Å |
| N6 | 1 | 1 N at 1.10 Å |
| N7 | 1 | 3 Ta at 1.96–2.02 Å; 3 Se at 2.94–3.02 Å |
| N8 | 1 | 1 N at 1.10 Å |
| N9 | 1 | 4 Ta at 2.05–2.14 Å; 2 Se at 2.87–3.02 Å |
| N10 | 1 | 1 N at 1.10 Å |
| N11 | 1 | 1 N at 1.10 Å |
| N12 | 1 | 1 N at 1.10 Å |
| N13 | 1 | 1 N at 1.10 Å |
| N14 | 1 | 1 N at 1.10 Å |
| N15 | 1 | 1 N at 1.10 Å |
| N16 | 1 | 1 N at 1.10 Å |
| N17 | 1 | 1 N at 1.10 Å |
| N18 | 1 | 4 Ta at 2.01–2.20 Å; 1 Se at 2.88 Å |
| As1 | 1 | 2 Se at 2.54–2.73 Å |
| As2 | 1 | 3 As at 2.46–2.48 Å |
| As3 | 1 | 2 As at 2.48 Å; 1 Sb at 2.69 Å |
| As4 | 1 | 1 Se at 2.43 Å; 2 Se at 3.30 Å |
| As5 | 1 | 3 Sb at 2.60–2.62 Å |
| Se1 | 1 | 1 As at 2.54 Å; 2 Ta at 2.70 Å; 1 N at 3.02 Å |
| Se2 | 1 | 2 Sb at 2.57 Å |
| Se3 | 1 | 2 Ta at 2.74–2.76 Å; 1 N at 2.87 Å; 2 Sb at 2.90 Å |
| Se4 | 1 | 3 Ta at 2.68 Å; 1 As at 2.73 Å; 1 N at 2.88 Å |
| Se5 | 1 | 3 Ta at 2.77–2.78 Å; 1 N at 2.94 Å; 2 As at 3.30 Å |
| Se6 | 1 | 1 As at 2.43 Å; 2 Ta at 2.76 Å |
| Se7 | 1 | 3 Ta at 2.60–2.64 Å; 2 N at 3.02 Å |
| Se8 | 1 | 3 Sb at 2.57–2.78 Å |
| Sb1 | 1 | 2 Se at 2.57 Å |
| Sb2 | 1 | 4 Se at 2.78–2.91 Å |
| Sb3 | 1 | 1 Se at 2.57 Å |
| Sb4 | 1 | 2 As at 2.60 Å; 1 Sb at 2.95 Å |
| Ta1 | 1 | 1 N at 2.08 Å; 4 Se at 2.63–2.78 Å |
| Ta2 | 1 | 3 N at 2.02–2.11 Å; 4 Se at 2.60–2.77 Å |
| Ta3 | 1 | 4 N at 1.96–2.05 Å; 2 Se at 2.70 Å |
| Ta4 | 1 | 4 N at 2.01–2.14 Å; 3 Se at 2.76 Å |
| Ta5 | 1 | 3 N at 2.07–2.20 Å; 2 Se at 2.68 Å |

The main run is in r²SCAN, on a 12×4×2 mesh of k-points. Its settings, its last cycles and its gradients are:

```
ENCUT = 600
LASPH = True
EDIFF = 8e-06
ISMEAR = 0
SIGMA = 0.1
METAGGA = R2SCAN
LEFG = True

       N       E                     dE             d eps       ncg     rms          rms(c)
DAV:  11    -0.725736772896E+03   -0.35802E-04   -0.42374E-04 33640   0.117E-01    0.944E-02
DAV:  12    -0.725736763195E+03    0.97011E-05   -0.14539E-04 23792   0.912E-02    0.170E-02
DAV:  13    -0.725736763116E+03    0.79679E-07   -0.59850E-05 20280   0.552E-02
   1 F= -.72573676E+03 E0= -.72572330E+03  d E =-.269202E-01

Electric field gradients (V/A^2)
---------------------------------------------------------------------
 ion       V_xx      V_yy      V_zz      V_xy      V_xz      V_yz
---------------------------------------------------------------------
   1      27.039     2.097   -29.136   -41.373   -51.750   -69.591
   2      24.443    33.366   -57.809   -28.505    61.574    52.586
   3       5.082   -13.086     8.004    59.903   -49.180    58.370
   4      -6.388    -1.007     7.395     0.009     0.019    14.128
   5      49.009  -103.340    54.331   -38.958     4.624    19.716
   6      26.112     1.539   -27.651   -40.269   -50.180   -66.965
   7      -0.495    -3.006     3.501     0.001    -0.016   -15.483
   8      12.619   -18.151     5.533    58.002   -48.100    62.494
   9     -17.922    12.787     5.136     0.009    -0.007     3.492
  10      12.479   -17.568     5.089    57.629   -47.184    61.713
  11      32.338    48.271   -80.609    13.929    57.095   -33.570
  12      19.292    28.060   -47.351    32.074    61.439   -54.081
  13      20.456    29.109   -49.566    33.130    63.183   -54.994
  14      33.097    48.861   -81.958    13.964    58.370   -34.188
  15      47.192  -101.143    53.951   -38.027     4.592    18.744
  16       5.339   -13.912     8.573    60.916   -50.929    59.515
  17      24.360    32.290   -56.650   -27.690    60.310    51.411
  18      18.755   -12.142    -6.614     0.033    -0.063    -9.579
  19     -17.796   274.262  -256.466    -0.415    -0.059    -8.969
  20      21.671  -110.877    89.206    -0.021     0.008   -19.865
  21      64.926   -79.539    14.613     0.055     0.143    14.883
  22    -167.809   212.298   -44.489    -0.174     0.777    -5.239
  23      -4.957   -27.309    32.266     0.056     0.088    98.260
  24      -8.371   164.855  -156.484    -0.178    -0.396   -33.696
  25     201.771    68.382  -270.153     0.655     0.280   247.318
  26    -111.641    14.918    96.723     0.366    -0.158    65.535
  27      36.002     0.248   -36.250     0.140     0.308   -66.800
  28      68.100    43.701  -111.801     0.096    -0.309   -35.348
  29     -96.480   302.348  -205.868    -0.250     0.133    79.304
  30      53.884    57.626  -111.509    -0.759    -1.685    42.800
  31    -129.544   -92.646   222.190     0.392    -1.910   -17.197
  32     172.078  -154.380   -17.698     0.697    -0.285   134.955
  33     174.070  -177.569     3.499    -0.350     0.541   286.047
  34     -63.339    43.910    19.428     3.299    -3.779  -220.881
  35      84.022   -99.258    15.236    -0.179    -1.732  -162.180
  36     187.876  -257.297    69.421    -0.841     0.194   -71.914
  37    -220.998   -15.692   236.690     0.413     1.318   -71.795
  38    -181.619    76.283   105.336    -0.031     1.245   120.801
  39    -118.524  -130.248   248.772    -0.086     1.180    71.860
  40      19.170  -106.778    87.608    -0.289    -0.028  -131.175
```

For an error bar it is repeated in LAK, on a 12×4×2 mesh of k-points. Its settings, its last cycles and its gradients are:

```
ENCUT = 600
LASPH = True
EDIFF = 8e-06
ISMEAR = 0
SIGMA = 0.1
METAGGA = LAK
LEFG = True

       N       E                     dE             d eps       ncg     rms          rms(c)
DAV:  16     0.361946465776E+03   -0.37325E-04   -0.16136E-04 36848   0.862E-02    0.146E-01
DAV:  17     0.361946476208E+03    0.10431E-04   -0.23402E-05 20352   0.429E-02    0.148E-01
DAV:  18     0.361946473214E+03   -0.29932E-05   -0.22962E-05 20856   0.523E-02
   1 F= 0.36194647E+03 E0= 0.36196030E+03  d E =-.276590E-01

Electric field gradients (V/A^2)
---------------------------------------------------------------------
 ion       V_xx      V_yy      V_zz      V_xy      V_xz      V_yz
---------------------------------------------------------------------
   1      26.345     2.065   -28.410   -40.269   -50.397   -67.804
   2      23.837    32.631   -56.468   -27.688    59.925    51.174
   3       4.680   -12.624     7.944    58.274   -47.717    56.821
   4      -4.943    -1.339     6.282     0.023     0.022    12.925
   5      47.883  -100.737    52.854   -37.929     4.385    19.061
   6      25.479     1.549   -27.028   -39.094   -48.771   -64.979
   7       0.750    -2.994     2.244     0.035    -0.003   -13.254
   8      12.232   -17.687     5.454    56.472   -46.804    60.901
   9     -16.314    12.097     4.217     0.025     0.003     2.968
  10      12.312   -17.187     4.875    56.194   -45.807    59.882
  11      31.307    46.828   -78.135    13.591    55.562   -32.651
  12      18.648    27.286   -45.934    31.128    59.792   -52.658
  13      20.104    28.346   -48.449    32.411    61.526   -53.498
  14      32.326    47.603   -79.929    13.624    56.929   -33.362
  15      45.909   -98.529    52.620   -36.981     4.493    18.225
  16       5.294   -13.570     8.276    59.358   -49.678    57.886
  17      23.769    31.384   -55.152   -26.997    58.703    49.956
  18      17.403    -9.556    -7.846     0.025    -0.057    -7.916
  19      -5.713   265.417  -259.703    -0.411    -0.125   -16.645
  20      34.308  -131.200    96.892    -0.051    -0.008   -16.418
  21      76.449   -97.364    20.915     0.077     0.137    18.136
  22    -176.093   212.824   -36.730    -0.217     0.775    -6.508
  23      -1.260   -29.083    30.343     0.049    -0.027   107.320
  24     -16.515   173.876  -157.361    -0.108    -0.391   -39.702
  25     205.299    66.420  -271.719     0.657     0.280   249.653
  26    -120.504    18.370   102.134     0.384    -0.095    69.491
  27      29.429     9.598   -39.026     0.214     0.264   -65.065
  28      65.595    46.768  -112.363     0.116    -0.411   -37.455
  29    -107.506   318.506  -210.999    -0.266     0.122    80.783
  30      48.282    62.372  -110.654    -0.833    -1.909    45.230
  31    -132.595  -108.317   240.912     0.348    -1.984   -16.954
  32     165.959  -169.449     3.489     0.565    -0.054   134.939
  33     156.429  -159.196     2.767    -0.335     0.598   264.205
  34     -36.861    30.960     5.901     2.550    -3.419  -211.689
  35      94.769  -114.937    20.168    -0.308    -1.556  -164.388
  36     186.879  -252.764    65.885    -0.908     0.150   -74.926
  37    -221.103   -29.373   250.477     0.442     1.506   -75.187
  38    -198.441    97.042   101.399    -0.018     1.377   128.761
  39    -120.514  -135.076   255.590    -0.083     1.261    77.299
  40      12.083  -111.730    99.647    -0.356    -0.046  -133.938
```

At Ta1, atom 36 of the table, the tensor's principal values are 84.55, 187.88 and -272.43 V/Å². As 1 V/Å² is 10²⁰ V/m², Vzz = -27.243×10²¹ V/m², and η = |8.455 − (18.788)|/27.243 = 0.38. Its coupling is C_Q = eQVzz/h = 0.02418 × (3170) × (-27.243) = -2088.159 MHz.

| Site | Atoms | Vzz (10²¹ V/m²) | η |
| --- | --- | --- | --- |
| N1 | 1 | -11.561 ± 0.300 | 0.00 ± <0.01 |
| N2 | 1 | -11.486 ± 0.299 | 0.01 ± <0.01 |
| N3 | 1 | -11.281 ± 0.312 | 0.01 ± <0.01 |
| N4 | 1 | +1.793 ± 0.199 | 0.29 ± 0.09 |
| N5 | 1 | -11.514 ± 0.297 | 0.01 ± <0.01 |
| N6 | 1 | -11.164 ± 0.320 | 0.01 ± <0.01 |
| N7 | 1 | +1.607 ± 0.218 | 0.94 ± 0.05 |
| N8 | 1 | -11.456 ± 0.300 | 0.00 ± <0.01 |
| N9 | 1 | -1.792 ± 0.161 | 0.58 ± 0.03 |
| N10 | 1 | -11.314 ± 0.313 | 0.01 ± <0.01 |
| N11 | 1 | -11.265 ± 0.325 | 0.00 ± <0.01 |
| N12 | 1 | -11.212 ± 0.308 | 0.00 ± <0.01 |
| N13 | 1 | -11.533 ± 0.293 | 0.01 ± <0.01 |
| N14 | 1 | -11.472 ± 0.283 | 0.01 ± <0.01 |
| N15 | 1 | -11.256 ± 0.294 | 0.00 ± <0.01 |
| N16 | 1 | -11.544 ± 0.300 | 0.01 ± <0.01 |
| N17 | 1 | -11.237 ± 0.303 | 0.01 ± <0.01 |
| N18 | 1 | -1.935 ± 0.194 | 0.94 ± 0.02 |
| As1 | 1 | +27.441 ± 0.847 | 0.87 ± 0.09 |
| As2 | 1 | -11.283 ± 1.955 | 0.62 ± 0.13 |
| As3 | 1 | -8.184 ± 1.825 | 0.59 ± 0.06 |
| As4 | 1 | +21.240 ± 0.059 | 0.58 ± 0.07 |
| As5 | 1 | +10.515 ± 0.683 | 0.91 ± 0.07 |
| Se1 | 1 | +16.835 ± 1.022 | 0.90 ± 0.09 |
| Se2 | 1 | -40.058 ± 0.358 | 0.01 ± 0.01 |
| Se3 | 1 | +13.307 ± 0.832 | 0.68 ± 0.03 |
| Se4 | 1 | -8.725 ± 0.308 | 0.17 ± 0.13 |
| Se5 | 1 | -11.946 ± 0.128 | 0.14 ± 0.05 |
| Se6 | 1 | +31.444 ± 1.612 | 0.39 ± 0.04 |
| Se7 | 1 | -12.174 ± 0.005 | 0.12 ± 0.09 |
| Se8 | 1 | +22.314 ± 1.861 | 0.16 ± 0.06 |
| Sb1 | 1 | -23.731 ± 0.593 | 0.45 ± 0.09 |
| Sb2 | 1 | -38.707 ± 3.252 | 0.10 ± 0.02 |
| Sb3 | 1 | +25.297 ± 2.241 | 0.50 ± 0.18 |
| Sb4 | 1 | -21.400 ± 1.111 | 0.22 ± 0.06 |
| Ta1 | 1 | -27.243 ± 0.292 | 0.38 ± 0.01 |
| Ta2 | 1 | +25.569 ± 1.371 | 0.73 ± 0.09 |
| Ta3 | 1 | +21.248 ± 1.552 | 0.71 ± 0.03 |
| Ta4 | 1 | +26.194 ± 0.839 | 0.10 ± 0.01 |
| Ta5 | 1 | -17.284 ± 0.381 | 0.78 ± 0.09 |

| Site | Nucleus | C_Q (MHz) | Lines with no applied or hyperfine field (MHz) |
| --- | --- | --- | --- |
| N1 | ¹⁴N | -5.71 ± 0.15 | 4.28, 4.29 |
| N2 | ¹⁴N | -5.68 ± 0.15 | 4.25, 4.27 |
| N3 | ¹⁴N | -5.58 ± 0.15 | 4.16, 4.20 |
| N4 | ¹⁴N | +0.886 ± 0.098 | 0.601, 0.728 |
| N5 | ¹⁴N | -5.69 ± 0.15 | 4.25, 4.29 |
| N6 | ¹⁴N | -5.52 ± 0.16 | 4.13, 4.15 |
| N7 | ¹⁴N | +0.794 ± 0.108 | 0.409, 0.782 |
| N8 | ¹⁴N | -5.66 ± 0.15 | 4.25, 4.25 |
| N9 | ¹⁴N | -0.886 ± 0.079 | 0.536, 0.792 |
| N10 | ¹⁴N | -5.59 ± 0.15 | 4.18, 4.21 |
| N11 | ¹⁴N | -5.57 ± 0.16 | 4.17, 4.18 |
| N12 | ¹⁴N | -5.54 ± 0.15 | 4.15, 4.16 |
| N13 | ¹⁴N | -5.70 ± 0.14 | 4.26, 4.29 |
| N14 | ¹⁴N | -5.67 ± 0.14 | 4.24, 4.26 |
| N15 | ¹⁴N | -5.56 ± 0.15 | 4.17, 4.18 |
| N16 | ¹⁴N | -5.71 ± 0.15 | 4.27, 4.29 |
| N17 | ¹⁴N | -5.55 ± 0.15 | 4.16, 4.18 |
| N18 | ¹⁴N | -0.956 ± 0.096 | 0.493, 0.942 |
| As1 | ⁷⁵As | +206.4 ± 6.4 | 115.5 |
| As2 | ⁷⁵As | -84.8 ± 14.7 | 45.0 |
| As3 | ⁷⁵As | -61.5 ± 13.7 | 32.5 |
| As4 | ⁷⁵As | +159.7 ± 0.4 | 84.2 |
| As5 | ⁷⁵As | +79.1 ± 5.1 | 44.6 |
| Sb1 | ¹²¹Sb | +311.6 ± 7.8 | 56.1, 90.1 |
| Sb2 | ¹²¹Sb | +508.2 ± 42.7 | 77.1, 152.2 |
| Sb3 | ¹²¹Sb | -332.1 ± 29.4 | 61.8, 95.4 |
| Sb4 | ¹²¹Sb | +281.0 ± 14.6 | 44.2, 83.5 |
| Ta1 | ¹⁸¹Ta | -2088.2 ± 22.4 | 211.9, 281.8, 440.9 |
| Ta2 | ¹⁸¹Ta | +1959.8 ± 105.1 | 297.6, 254.4, 396.2 |
| Ta3 | ¹⁸¹Ta | +1628.7 ± 119.0 | 242.7, 211.4, 330.3 |
| Ta4 | ¹⁸¹Ta | +2007.8 ± 64.3 | 148.0, 285.4, 429.9 |
| Ta5 | ¹⁸¹Ta | -1324.9 ± 29.2 | 210.8, 172.3, 265.5 |

### Ta2N3, a competing phase

Within 0.02 Å its space group is Pnma, and its cell of 20 atoms has these vectors in Å, which fix x, y and z: a₁ = (0.0000, 2.9783, 0.0000); a₂ = (0.0000, 0.0000, 8.1290); a₃ = (8.1776, 0.0000, 0.0000). Each atom's number in VASP's tables for this cell (a supercell has its own), its site and its fractional coordinates are:

```
  1 N1    0.25000 0.87484 0.95354
  2 N1    0.75000 0.12516 0.04646
  3 N1    0.75000 0.37484 0.54646
  4 N1    0.25000 0.62516 0.45354
  5 N2    0.25000 0.95121 0.62096
  6 N2    0.75000 0.04879 0.37904
  7 N2    0.75000 0.45121 0.87904
  8 N2    0.25000 0.54879 0.12096
  9 N3    0.25000 0.20024 0.78014
 10 N3    0.75000 0.79976 0.21986
 11 N3    0.75000 0.70024 0.71986
 12 N3    0.25000 0.29976 0.28014
 13 Ta1   0.25000 0.18700 0.52086
 14 Ta1   0.75000 0.81300 0.47914
 15 Ta1   0.75000 0.68700 0.97914
 16 Ta1   0.25000 0.31300 0.02086
 17 Ta2   0.25000 0.50505 0.69395
 18 Ta2   0.75000 0.49495 0.30605
 19 Ta2   0.75000 0.00505 0.80605
 20 Ta2   0.25000 0.99495 0.19395
```

| Site | Atoms in the cell | Neighbours (within 1.2 times either atom's nearest, as they are or scaled by covalent radii, with no atom but hydrogen between; a cation among anions lists only those) |
| --- | --- | --- |
| N1 | 4 | 5 Ta at 2.14–2.20 Å |
| N2 | 4 | 5 Ta at 2.08–2.20 Å; 1 N at 2.41 Å |
| N3 | 4 | 4 Ta at 2.12–2.19 Å; 1 N at 2.41 Å; 1 Ta at 2.58 Å |
| Ta1 | 4 | 7 N at 2.08–2.20 Å |
| Ta2 | 4 | 7 N at 2.17–2.20 Å; 1 N at 2.58 Å |

The main run is in r²SCAN, on a 14×5×5 mesh of k-points. Its settings, its last cycles and its gradients are:

```
ENCUT = 600
LASPH = True
EDIFF = 4e-06
ISMEAR = 0
SIGMA = 0.1
METAGGA = R2SCAN
LEFG = True

       N       E                     dE             d eps       ncg     rms          rms(c)
DAV:   5    -0.543764716270E+03    0.14806E-03   -0.55721E-04 20472   0.132E-01    0.222E-01
DAV:   6    -0.543764670660E+03    0.45610E-04   -0.16734E-04 20792   0.755E-02    0.667E-02
DAV:   7    -0.543764673550E+03   -0.28906E-05   -0.90162E-06 13176   0.201E-02
   1 F= -.54376467E+03 E0= -.54375164E+03  d E =-.260589E-01

Electric field gradients (V/A^2)
---------------------------------------------------------------------
 ion       V_xx      V_yy      V_zz      V_xy      V_xz      V_yz
---------------------------------------------------------------------
   1     -16.399     9.820     6.579     0.000   -10.466     0.000
   2     -16.399     9.820     6.579     0.000   -10.466    -0.000
   3     -16.399     9.820     6.579    -0.000    10.466     0.000
   4     -16.399     9.820     6.579    -0.000    10.466    -0.000
   5      -1.911    22.042   -20.130    -0.000     8.318    -0.000
   6      -1.911    22.042   -20.130    -0.000     8.318    -0.000
   7      -1.911    22.042   -20.130     0.000    -8.318     0.000
   8      -1.911    22.042   -20.130    -0.000    -8.318    -0.000
   9     -12.840     4.823     8.017    -0.000   -22.553    -0.000
  10     -12.840     4.823     8.017     0.000   -22.553     0.000
  11     -12.840     4.823     8.017    -0.000    22.553     0.000
  12     -12.840     4.823     8.017     0.000    22.553     0.000
  13     -91.543   202.257  -110.714     0.000    16.663     0.000
  14     -91.543   202.257  -110.714     0.000    16.663    -0.000
  15     -91.543   202.257  -110.714    -0.000   -16.663     0.000
  16     -91.543   202.257  -110.714     0.000   -16.663    -0.000
  17       6.096  -139.438   133.342     0.000   -21.584     0.000
  18       6.096  -139.438   133.342     0.000   -21.584    -0.000
  19       6.096  -139.438   133.342    -0.000    21.584    -0.000
  20       6.096  -139.438   133.342    -0.000    21.584    -0.000
```

For an error bar it is repeated in LAK, on a 14×5×5 mesh of k-points. Its settings, its last cycles and its gradients are:

```
ENCUT = 600
LASPH = True
EDIFF = 4e-06
ISMEAR = 0
SIGMA = 0.1
METAGGA = LAK
LEFG = True

       N       E                     dE             d eps       ncg     rms          rms(c)
DAV:   7     0.237180099986E+03   -0.25339E-03   -0.85183E-04 21640   0.187E-01    0.471E-01
DAV:   8     0.237180044490E+03   -0.55496E-04   -0.12507E-04 20284   0.647E-02    0.145E-01
DAV:   9     0.237180040964E+03   -0.35265E-05   -0.11857E-05 12608   0.271E-02
   1 F= 0.23718004E+03 E0= 0.23719312E+03  d E =-.261548E-01

Electric field gradients (V/A^2)
---------------------------------------------------------------------
 ion       V_xx      V_yy      V_zz      V_xy      V_xz      V_yz
---------------------------------------------------------------------
   1     -16.756     9.997     6.759     0.000   -10.556     0.000
   2     -16.756     9.997     6.759     0.000   -10.556     0.000
   3     -16.756     9.997     6.759    -0.000    10.556     0.000
   4     -16.756     9.997     6.759    -0.000    10.556    -0.000
   5      -2.047    21.677   -19.630     0.000     8.986    -0.000
   6      -2.047    21.677   -19.630    -0.000     8.986    -0.000
   7      -2.047    21.677   -19.630     0.000    -8.986     0.000
   8      -2.047    21.677   -19.630    -0.000    -8.986    -0.000
   9     -11.867     3.787     8.079    -0.000   -21.517    -0.000
  10     -11.867     3.787     8.079     0.000   -21.517     0.000
  11     -11.867     3.787     8.079     0.000    21.517    -0.000
  12     -11.867     3.787     8.079     0.000    21.517     0.000
  13     -90.778   206.633  -115.855     0.000    16.693     0.000
  14     -90.778   206.633  -115.855    -0.000    16.693    -0.000
  15     -90.778   206.633  -115.855    -0.000   -16.693     0.000
  16     -90.778   206.633  -115.855    -0.000   -16.693    -0.000
  17       5.359  -153.330   147.972    -0.000   -27.695     0.000
  18       5.359  -153.330   147.972     0.000   -27.695    -0.000
  19       5.359  -153.330   147.972    -0.000    27.695     0.000
  20       5.359  -153.330   147.972    -0.000    27.695    -0.000
```

At Ta1, atom 13 of the table, the tensor's principal values are -81.91, -120.35 and 202.26 V/Å². As 1 V/Å² is 10²⁰ V/m², Vzz = 20.226×10²¹ V/m², and η = |-8.191 − (-12.035)|/20.226 = 0.19. Its coupling is C_Q = eQVzz/h = 0.02418 × (3170) × (20.226) = 1550.305 MHz.

| Site | Atoms | Vzz (10²¹ V/m²) | η |
| --- | --- | --- | --- |
| N1 | 4 | -2.045 ± 0.035 | 0.04 ± <0.01 |
| N2 | 4 | -2.336 ± 0.005 | 0.89 ± 0.04 |
| N3 | 4 | -2.726 ± 0.165 | 0.65 ± 0.06 |
| Ta1 | 4 | +20.226 ± 0.438 | 0.19 ± 0.01 |
| Ta2 | 4 | -13.944 ± 1.389 | 0.96 ± 0.03 |

| Site | Nucleus | C_Q (MHz) | Lines with no applied or hyperfine field (MHz) |
| --- | --- | --- | --- |
| N1 | ¹⁴N | -1.01 ± 0.02 | 0.75, 0.77 |
| N2 | ¹⁴N | -1.15 ± <0.01 | 0.61, 1.12 |
| N3 | ¹⁴N | -1.35 ± 0.08 | 0.79, 1.23 |
| Ta1 | ¹⁸¹Ta | +1550.3 ± 33.5 | 124.3, 217.4, 331.0 |
| Ta2 | ¹⁸¹Ta | -1068.8 ± 106.5 | 198.9, 142.8, 206.2 |

### N2, a competing phase

Within 0.02 Å its space group is Pa-3, and its cell of 8 atoms has these vectors in Å, which fix x, y and z: a₁ = (5.4729, 0.0000, 0.0000); a₂ = (0.0000, 5.4729, 0.0000); a₃ = (0.0000, 0.0000, 5.4729). Each atom's number in VASP's tables for this cell (a supercell has its own), its site and its fractional coordinates are:

```
  1 N1    0.05785 0.05785 0.05785
  2 N1    0.44215 0.94215 0.55785
  3 N1    0.55785 0.44215 0.94215
  4 N1    0.94215 0.55785 0.44215
  5 N1    0.94215 0.94215 0.94215
  6 N1    0.55785 0.05785 0.44215
  7 N1    0.44215 0.55785 0.05785
  8 N1    0.05785 0.44215 0.55785
```

| Site | Atoms in the cell | Neighbours (within 1.2 times either atom's nearest, as they are or scaled by covalent radii, with no atom but hydrogen between; a cation among anions lists only those) |
| --- | --- | --- |
| N1 | 8 | 1 N at 1.10 Å |

The main run is in r²SCAN, on a 4×4×4 mesh of k-points. Its settings, its last cycles and its gradients are:

```
ENCUT = 600
LASPH = True
EDIFF = 1.6e-06
ISMEAR = 0
SIGMA = 0.03
METAGGA = R2SCAN
LEFG = True

       N       E                     dE             d eps       ncg     rms          rms(c)
DAV:   5    -0.736813086470E+02   -0.20052E-04   -0.38950E-05   904   0.498E-02    0.588E-03
DAV:   6    -0.736813139170E+02   -0.52700E-05   -0.62333E-06   760   0.259E-02    0.274E-03
DAV:   7    -0.736813141821E+02   -0.26508E-06   -0.27036E-07   368   0.897E-03
   1 F= -.73681314E+02 E0= -.73681314E+02  d E =-.102351E-10

Electric field gradients (V/A^2)
---------------------------------------------------------------------
 ion       V_xx      V_yy      V_zz      V_xy      V_xz      V_yz
---------------------------------------------------------------------
   1       0.000     0.000    -0.000   -56.910   -56.910   -56.910
   2      -0.000     0.000    -0.000   -56.910    56.910    56.910
   3       0.000    -0.000    -0.000    56.910    56.910   -56.910
   4      -0.000    -0.000     0.000    56.910   -56.910    56.910
   5       0.000    -0.000    -0.000   -56.910   -56.910   -56.910
   6       0.000     0.000    -0.000   -56.910    56.910    56.910
   7       0.000    -0.000    -0.000    56.910    56.910   -56.910
   8       0.000    -0.000    -0.000    56.910   -56.910    56.910
```

For an error bar it is repeated in LAK, on a 4×4×4 mesh of k-points. Its settings, its last cycles and its gradients are:

```
ENCUT = 600
LASPH = True
EDIFF = 1.6e-06
ISMEAR = 0
SIGMA = 0.03
METAGGA = LAK
LEFG = True

       N       E                     dE             d eps       ncg     rms          rms(c)
DAV:   5    -0.672375809517E+02   -0.69898E-04   -0.59874E-04   784   0.240E-01    0.997E-03
DAV:   6    -0.672375794978E+02    0.14539E-05   -0.19684E-05   880   0.466E-02    0.618E-03
DAV:   7    -0.672375796360E+02   -0.13815E-06   -0.33797E-06   620   0.185E-02
   1 F= -.67237580E+02 E0= -.67237580E+02  d E =-.352862E-11

Electric field gradients (V/A^2)
---------------------------------------------------------------------
 ion       V_xx      V_yy      V_zz      V_xy      V_xz      V_yz
---------------------------------------------------------------------
   1      -0.000     0.000    -0.000   -55.362   -55.362   -55.362
   2      -0.000     0.000    -0.000   -55.362    55.362    55.362
   3      -0.000     0.000    -0.000    55.362    55.362   -55.362
   4      -0.000    -0.000     0.000    55.362   -55.362    55.362
   5       0.000    -0.000    -0.000   -55.362   -55.362   -55.362
   6      -0.000     0.000    -0.000   -55.362    55.362    55.362
   7      -0.000    -0.000    -0.000    55.362    55.362   -55.362
   8       0.000     0.000    -0.000    55.362   -55.362    55.362
```

At N1, atom 1 of the table, the tensor's principal values are 56.91, 56.91 and -113.82 V/Å². As 1 V/Å² is 10²⁰ V/m², Vzz = -11.382×10²¹ V/m², and η = |5.691 − (5.691)|/11.382 = 0.00. Its coupling is C_Q = eQVzz/h = 0.02418 × (20.44) × (-11.382) = -5.625 MHz.

| Site | Atoms | Vzz (10²¹ V/m²) | η |
| --- | --- | --- | --- |
| N1 | 8 | -11.382 ± 0.310 | 0.00 ± <0.01 |

| Site | Nucleus | C_Q (MHz) | Lines with no applied or hyperfine field (MHz) |
| --- | --- | --- | --- |
| N1 | ¹⁴N | -5.63 ± 0.15 | 4.22, 4.22 |

### Sb2Se3, a competing phase

Within 0.02 Å its space group is Pnma, and its cell of 20 atoms has these vectors in Å, which fix x, y and z: a₁ = (0.0000, 4.0053, 0.0000); a₂ = (0.0000, 0.0000, 11.5676); a₃ = (12.0571, 0.0000, 0.0000). Each atom's number in VASP's tables for this cell (a supercell has its own), its site and its fractional coordinates are:

```
  1 Se1   0.75000 0.12947 0.94706
  2 Se1   0.25000 0.87053 0.05294
  3 Se1   0.25000 0.62947 0.55294
  4 Se1   0.75000 0.37053 0.44706
  5 Se2   0.25000 0.19373 0.21016
  6 Se2   0.75000 0.80627 0.78984
  7 Se2   0.75000 0.69373 0.28984
  8 Se2   0.25000 0.30627 0.71016
  9 Se3   0.75000 0.05418 0.62761
 10 Se3   0.25000 0.94582 0.37239
 11 Se3   0.25000 0.55419 0.87239
 12 Se3   0.75000 0.44582 0.12761
 13 Sb1   0.75000 0.03882 0.14426
 14 Sb1   0.25000 0.96118 0.85574
 15 Sb1   0.25000 0.53882 0.35574
 16 Sb1   0.75000 0.46118 0.64426
 17 Sb2   0.25000 0.32948 0.03032
 18 Sb2   0.75000 0.67052 0.96968
 19 Sb2   0.75000 0.82948 0.46968
 20 Sb2   0.25000 0.17052 0.53032
```

| Site | Atoms in the cell | Neighbours (within 1.2 times either atom's nearest, as they are or scaled by covalent radii, with no atom but hydrogen between; a cation among anions lists only those) |
| --- | --- | --- |
| Se1 | 4 | 1 Sb at 2.60 Å; 2 Sb at 3.00 Å |
| Se2 | 4 | 3 Sb at 2.68–2.80 Å |
| Se3 | 4 | 2 Sb at 2.68 Å |
| Sb1 | 4 | 5 Se at 2.60–3.00 Å |
| Sb2 | 4 | 3 Se at 2.68–2.68 Å |

The main run is in r²SCAN, on a 6×2×2 mesh of k-points. Its settings, its last cycles and its gradients are:

```
ENCUT = 600
LASPH = True
EDIFF = 4e-06
ISMEAR = 0
SIGMA = 0.03
METAGGA = R2SCAN
LEFG = True

       N       E                     dE             d eps       ncg     rms          rms(c)
DAV:   9    -0.383276844489E+03    0.16792E-04   -0.16673E-05  3488   0.485E-02    0.556E-02
DAV:  10    -0.383276818478E+03    0.26011E-04   -0.19089E-04  5440   0.107E-01    0.819E-03
DAV:  11    -0.383276821020E+03   -0.25420E-05   -0.10616E-05  3040   0.668E-02
   1 F= -.38327682E+03 E0= -.38327682E+03  d E =-.347101E-11

Electric field gradients (V/A^2)
---------------------------------------------------------------------
 ion       V_xx      V_yy      V_zz      V_xy      V_xz      V_yz
---------------------------------------------------------------------
   1     158.897  -155.344    -3.554     0.000   -55.944    -0.000
   2     158.897  -155.344    -3.554    -0.000   -55.944    -0.000
   3     158.897  -155.344    -3.554    -0.000    55.944     0.000
   4     158.897  -155.344    -3.554    -0.000    55.944     0.000
   5     -35.694   -10.499    46.194     0.000   -67.046    -0.000
   6     -35.694   -10.499    46.194     0.000   -67.046    -0.000
   7     -35.694   -10.499    46.194     0.000    67.046     0.000
   8     -35.694   -10.499    46.194    -0.000    67.046    -0.000
   9    -128.846   185.836   -56.989     0.000  -187.066    -0.000
  10    -128.846   185.836   -56.989     0.000  -187.066     0.000
  11    -128.846   185.836   -56.989    -0.000   187.066     0.000
  12    -128.846   185.836   -56.989     0.000   187.066    -0.000
  13     -70.855    83.478   -12.623    -0.000   129.743     0.000
  14     -70.855    83.478   -12.623     0.000   129.743     0.000
  15     -70.855    83.478   -12.623     0.000  -129.743     0.000
  16     -70.855    83.478   -12.623    -0.000  -129.743     0.000
  17    -132.354    42.598    89.756    -0.000   -34.105    -0.000
  18    -132.354    42.598    89.756     0.000   -34.105    -0.000
  19    -132.354    42.598    89.756    -0.000    34.105     0.000
  20    -132.354    42.598    89.756    -0.000    34.105    -0.000
```

For an error bar it is repeated in LAK, on a 6×2×2 mesh of k-points. Its settings, its last cycles and its gradients are:

```
ENCUT = 600
LASPH = True
EDIFF = 4e-06
ISMEAR = 0
SIGMA = 0.03
METAGGA = LAK
LEFG = True

       N       E                     dE             d eps       ncg     rms          rms(c)
DAV:  14     0.405180248932E+03    0.56916E-05   -0.22251E-06  2688   0.398E-02    0.582E-04
DAV:  15     0.405180244401E+03   -0.45314E-05   -0.17891E-06  2688   0.303E-02    0.396E-04
DAV:  16     0.405180245656E+03    0.12550E-05   -0.15986E-06  2688   0.305E-02
   1 F= 0.40518025E+03 E0= 0.40518025E+03  d E =-.208930E-19

Electric field gradients (V/A^2)
---------------------------------------------------------------------
 ion       V_xx      V_yy      V_zz      V_xy      V_xz      V_yz
---------------------------------------------------------------------
   1     166.049  -158.393    -7.656     0.000   -59.518    -0.000
   2     166.049  -158.393    -7.656    -0.000   -59.518    -0.000
   3     166.049  -158.393    -7.656    -0.000    59.518     0.000
   4     166.049  -158.393    -7.656    -0.000    59.518     0.000
   5     -40.211    -7.569    47.780     0.000   -70.152     0.000
   6     -40.211    -7.569    47.780     0.000   -70.152     0.000
   7     -40.211    -7.569    47.780    -0.000    70.152     0.000
   8     -40.211    -7.569    47.780    -0.000    70.152    -0.000
   9    -135.362   195.088   -59.726     0.000  -192.039    -0.000
  10    -135.362   195.088   -59.726     0.000  -192.039     0.000
  11    -135.362   195.088   -59.726    -0.000   192.039     0.000
  12    -135.362   195.088   -59.726     0.000   192.039    -0.000
  13     -68.547    77.126    -8.578    -0.000   123.272     0.000
  14     -68.547    77.126    -8.578     0.000   123.272     0.000
  15     -68.547    77.126    -8.578     0.000  -123.272     0.000
  16     -68.547    77.126    -8.578     0.000  -123.272     0.000
  17    -115.725    35.342    80.383    -0.000   -32.472     0.000
  18    -115.725    35.342    80.383     0.000   -32.472    -0.000
  19    -115.725    35.342    80.383    -0.000    32.472     0.000
  20    -115.725    35.342    80.383    -0.000    32.472    -0.000
```

At Sb1, atom 13 of the table, the tensor's principal values are 83.48, 91.23 and -174.71 V/Å². As 1 V/Å² is 10²⁰ V/m², Vzz = -17.471×10²¹ V/m², and η = |8.348 − (9.123)|/17.471 = 0.04. Its coupling is C_Q = eQVzz/h = 0.02418 × (-543) × (-17.471) = 229.387 MHz.

| Site | Atoms | Vzz (10²¹ V/m²) | η |
| --- | --- | --- | --- |
| Se1 | 4 | +17.630 ± 0.819 | 0.76 ± 0.05 |
| Se2 | 4 | +8.381 ± 0.278 | 0.75 ± 0.08 |
| Se3 | 4 | -28.340 ± 0.987 | 0.31 ± 0.02 |
| Sb1 | 4 | -17.471 ± 0.928 | 0.04 ± 0.02 |
| Sb2 | 4 | -13.747 ± 1.651 | 0.38 ± 0.04 |

| Site | Nucleus | C_Q (MHz) | Lines with no applied or hyperfine field (MHz) |
| --- | --- | --- | --- |
| Sb1 | ¹²¹Sb | +229.4 ± 12.2 | 34.5, 68.8 |
| Sb2 | ¹²¹Sb | +180.5 ± 21.7 | 31.0, 52.7 |

### As, a competing phase

Within 0.02 Å its space group is R-3m, and its cell of 2 atoms has these vectors in Å, which fix x, y and z: a₁ = (-3.7713, 0.0000, 0.0000); a₂ = (1.8856, -3.2660, 0.0000); a₃ = (1.8856, 1.0887, 3.5178). Each atom's number in VASP's tables for this cell (a supercell has its own), its site and its fractional coordinates are:

```
  1 As1   0.54647 0.77323 0.31971
  2 As1   0.45353 0.22676 0.68030
```

| Site | Atoms in the cell | Neighbours (within 1.2 times either atom's nearest, as they are or scaled by covalent radii, with no atom but hydrogen between; a cation among anions lists only those) |
| --- | --- | --- |
| As1 | 2 | 3 As at 2.52 Å |

The main run is in r²SCAN, on a 15×13×12 mesh of k-points. Its settings, its last cycles and its gradients are:

```
ENCUT = 600
LASPH = True
EDIFF = 4e-07
ISMEAR = 0
SIGMA = 0.1
METAGGA = R2SCAN
LEFG = True

       N       E                     dE             d eps       ncg     rms          rms(c)
DAV:   6    -0.294434266606E+02    0.64963E-06   -0.38238E-06 62026   0.293E-02    0.235E-03
DAV:   7    -0.294434256887E+02    0.97200E-06   -0.28574E-07 44566   0.103E-02    0.339E-04
DAV:   8    -0.294434257661E+02   -0.77403E-07   -0.78618E-08 31612   0.399E-03
   1 F= -.29443426E+02 E0= -.29443120E+02  d E =-.612279E-03

Electric field gradients (V/A^2)
---------------------------------------------------------------------
 ion       V_xx      V_yy      V_zz      V_xy      V_xz      V_yz
---------------------------------------------------------------------
   1      31.743    31.745   -63.489     0.003    -0.001    -0.002
   2      31.743    31.745   -63.489     0.003    -0.001    -0.002
```

For an error bar it is repeated in LAK, on a 15×13×12 mesh of k-points. Its settings, its last cycles and its gradients are:

```
ENCUT = 600
LASPH = True
EDIFF = 4e-07
ISMEAR = 0
SIGMA = 0.1
METAGGA = LAK
LEFG = True

       N       E                     dE             d eps       ncg     rms          rms(c)
DAV:   8     0.263500959731E+02   -0.20366E-05   -0.32579E-07 42070   0.756E-03    0.857E-04
DAV:   9     0.263500941328E+02   -0.18404E-05   -0.10017E-07 31834   0.291E-03    0.208E-04
DAV:  10     0.263500937444E+02   -0.38841E-06   -0.27359E-08 28726   0.169E-03
   1 F= 0.26350094E+02 E0= 0.26350322E+02  d E =-.455940E-03

Electric field gradients (V/A^2)
---------------------------------------------------------------------
 ion       V_xx      V_yy      V_zz      V_xy      V_xz      V_yz
---------------------------------------------------------------------
   1      41.690    41.692   -83.382     0.003    -0.001    -0.002
   2      41.690    41.692   -83.382     0.003    -0.001    -0.002
```

At As1, atom 1 of the table, the tensor's principal values are 31.74, 31.75 and -63.49 V/Å². As 1 V/Å² is 10²⁰ V/m², Vzz = -6.349×10²¹ V/m², and η = |3.174 − (3.175)|/6.349 = 0.00. Its coupling is C_Q = eQVzz/h = 0.02418 × (311) × (-6.349) = -47.743 MHz.

| Site | Atoms | Vzz (10²¹ V/m²) | η |
| --- | --- | --- | --- |
| As1 | 2 | -6.349 ± 1.989 | 0.00 ± <0.01 |

| Site | Nucleus | C_Q (MHz) | Lines with no applied or hyperfine field (MHz) |
| --- | --- | --- | --- |
| As1 | ⁷⁵As | -47.7 ± 15.0 | 23.9 |

### As2Se3, a competing phase

Within 0.02 Å its space group is P21/c, and its cell of 20 atoms has these vectors in Å, which fix x, y and z: a₁ = (4.3326, 0.0000, 0.0014); a₂ = (0.0000, 9.9886, 0.0000); a₃ = (0.1097, 0.0000, 12.0838). Each atom's number in VASP's tables for this cell (a supercell has its own), its site and its fractional coordinates are:

```
  1 As1   0.60944 0.19736 0.26468
  2 As1   0.89056 0.69736 0.23532
  3 As1   0.39056 0.80264 0.73532
  4 As1   0.10944 0.30264 0.76468
  5 As2   0.11892 0.32494 0.48944
  6 As2   0.38108 0.82495 0.01056
  7 As2   0.88108 0.67506 0.51056
  8 As2   0.61892 0.17505 0.98944
  9 Se1   0.96782 0.11971 0.40301
 10 Se1   0.53218 0.61971 0.09699
 11 Se1   0.03218 0.88029 0.59699
 12 Se1   0.46782 0.38029 0.90301
 13 Se2   0.46955 0.40929 0.34677
 14 Se2   0.03045 0.90929 0.15323
 15 Se2   0.53045 0.59071 0.65323
 16 Se2   0.96955 0.09071 0.84677
 17 Se3   0.93679 0.29834 0.12189
 18 Se3   0.56321 0.79834 0.37811
 19 Se3   0.06321 0.70166 0.87811
 20 Se3   0.43679 0.20166 0.62189
```

| Site | Atoms in the cell | Neighbours (within 1.2 times either atom's nearest, as they are or scaled by covalent radii, with no atom but hydrogen between; a cation among anions lists only those) |
| --- | --- | --- |
| As1 | 4 | 3 Se at 2.41–2.44 Å |
| As2 | 4 | 3 Se at 2.39–2.45 Å |
| Se1 | 4 | 2 As at 2.39–2.42 Å |
| Se2 | 4 | 2 As at 2.41–2.44 Å |
| Se3 | 4 | 2 As at 2.44–2.45 Å |

The main run is in r²SCAN, on a 5×3×2 mesh of k-points. Its settings, its last cycles and its gradients are:

```
ENCUT = 600
LASPH = True
EDIFF = 4e-06
ISMEAR = 0
SIGMA = 0.03
METAGGA = R2SCAN
LEFG = True

       N       E                     dE             d eps       ncg     rms          rms(c)
DAV:   6    -0.292413944290E+03    0.77558E-05   -0.26027E-04  3832   0.103E-01    0.218E-02
DAV:   7    -0.292413925012E+03    0.19278E-04   -0.46339E-05  3432   0.391E-02    0.491E-03
DAV:   8    -0.292413924264E+03    0.74800E-06   -0.94044E-06  2296   0.213E-02
   1 F= -.29241392E+03 E0= -.29241392E+03  d E =-.196082E-23

Electric field gradients (V/A^2)
---------------------------------------------------------------------
 ion       V_xx      V_yy      V_zz      V_xy      V_xz      V_yz
---------------------------------------------------------------------
   1     -29.556   -11.587    41.142   -99.712   -49.477   -34.159
   2     -29.556   -11.587    41.142    99.712   -49.477    34.159
   3     -29.556   -11.587    41.142   -99.712   -49.477   -34.159
   4     -29.556   -11.587    41.142    99.712   -49.477    34.159
   5       4.709   -40.332    35.623    89.474    46.591   -71.653
   6       4.709   -40.332    35.623   -89.474    46.591    71.653
   7       4.709   -40.332    35.623    89.474    46.591   -71.653
   8       4.709   -40.332    35.623   -89.474    46.591    71.653
   9    -127.330   139.700   -12.369    44.188   328.295    66.398
  10    -127.330   139.700   -12.369   -44.188   328.295   -66.398
  11    -127.330   139.700   -12.369    44.188   328.295    66.398
  12    -127.330   139.700   -12.369   -44.188   328.295   -66.398
  13    -159.144   149.723     9.420   -31.950  -313.345    61.686
  14    -159.144   149.723     9.420    31.950  -313.345   -61.686
  15    -159.144   149.723     9.420   -31.950  -313.345    61.686
  16    -159.144   149.723     9.420    31.950  -313.345   -61.686
  17     -59.543  -196.150   255.693   264.700   -16.573    44.103
  18     -59.543  -196.150   255.693  -264.700   -16.573   -44.103
  19     -59.543  -196.150   255.693   264.700   -16.573    44.103
  20     -59.543  -196.150   255.693  -264.700   -16.573   -44.103
```

For an error bar it is repeated in LAK, on a 5×3×2 mesh of k-points. Its settings, its last cycles and its gradients are:

```
ENCUT = 600
LASPH = True
EDIFF = 4e-06
ISMEAR = 0
SIGMA = 0.03
METAGGA = LAK
LEFG = True

       N       E                     dE             d eps       ncg     rms          rms(c)
DAV:   7     0.282171641216E+03    0.88675E-04   -0.15108E-04  3064   0.548E-02    0.815E-03
DAV:   8     0.282171648450E+03    0.72343E-05   -0.26879E-05  2704   0.238E-02    0.547E-03
DAV:   9     0.282171647559E+03   -0.89112E-06   -0.35906E-06  1824   0.877E-03
   1 F= 0.28217165E+03 E0= 0.28217165E+03  d E =-.143552E-23

Electric field gradients (V/A^2)
---------------------------------------------------------------------
 ion       V_xx      V_yy      V_zz      V_xy      V_xz      V_yz
---------------------------------------------------------------------
   1     -33.015   -14.534    47.549  -111.659   -56.354   -40.771
   2     -33.015   -14.534    47.549   111.659   -56.354    40.771
   3     -33.015   -14.534    47.549  -111.659   -56.354   -40.771
   4     -33.015   -14.534    47.549   111.659   -56.354    40.771
   5       2.503   -43.388    40.884   101.142    53.592   -78.640
   6       2.503   -43.388    40.884  -101.142    53.592    78.640
   7       2.503   -43.388    40.884   101.142    53.592   -78.640
   8       2.503   -43.388    40.884  -101.142    53.592    78.640
   9    -129.966   140.735   -10.768    45.563   347.025    70.496
  10    -129.966   140.735   -10.768   -45.563   347.025   -70.496
  11    -129.966   140.735   -10.768    45.563   347.025    70.496
  12    -129.966   140.735   -10.768   -45.563   347.025   -70.496
  13    -163.232   150.561    12.671   -34.503  -330.944    65.931
  14    -163.232   150.561    12.671    34.503  -330.944   -65.931
  15    -163.232   150.561    12.671   -34.503  -330.944    65.931
  16    -163.232   150.561    12.671    34.503  -330.944   -65.931
  17     -71.072  -203.439   274.511   276.269   -17.278    45.852
  18     -71.072  -203.439   274.511  -276.269   -17.278   -45.852
  19     -71.072  -203.439   274.511   276.269   -17.278    45.852
  20     -71.072  -203.439   274.511  -276.269   -17.278   -45.852
```

At As2, atom 5 of the table, the tensor's principal values are 68.03, 81.30 and -149.33 V/Å². As 1 V/Å² is 10²⁰ V/m², Vzz = -14.933×10²¹ V/m², and η = |6.803 − (8.130)|/14.933 = 0.09. Its coupling is C_Q = eQVzz/h = 0.02418 × (311) × (-14.933) = -112.298 MHz.

| Site | Atoms | Vzz (10²¹ V/m²) | η |
| --- | --- | --- | --- |
| As1 | 4 | -14.028 ± 1.867 | 0.17 ± 0.03 |
| As2 | 4 | -14.933 ± 1.809 | 0.09 ± 0.01 |
| Se1 | 4 | -40.329 ± 1.939 | 0.50 ± 0.02 |
| Se2 | 4 | -39.962 ± 1.839 | 0.42 ± 0.02 |
| Se3 | 4 | -40.429 ± 2.017 | 0.29 ± 0.03 |

| Site | Nucleus | C_Q (MHz) | Lines with no applied or hyperfine field (MHz) |
| --- | --- | --- | --- |
| As1 | ⁷⁵As | -105.5 ± 14.0 | 53.0 |
| As2 | ⁷⁵As | -112.3 ± 13.6 | 56.2 |

### Mössbauer parameters from our DFT code

A Mössbauer spectrum senses three things at a nucleus. The electrons' density there moves the centre of the lines, which is the isomer shift. An electric field gradient splits them through the nucleus's quadrupole moment, and a magnetic field splits them through its magnetic moment.

The VASP runs don't give the electrons' total density at a nucleus, so a second plane-wave program, our DFT code, was given the same cell and atomic positions for S3 and Sb2Se3. It was set to use r²SCAN and HSE06, a cutoff of 500 eV, Gaussian smearing and no spin–orbit coupling, with the atoms held still. Its PAW datasets are its own defaults, not VASP's. It was given no Hubbard U. HSE06 wasn't run for S3, as this study leaves it out for a phase that is taken as a metal and has more than 12 atoms in its cell.

Our DFT code returns values at every nucleus. Those at Sb, which this study treats as a Mössbauer element, are listed below, rounded and with the atoms numbered as in VASP's tables. The column 'density' is the electrons' density at the nucleus in e/Å³. The last six columns are the Cartesian components of the electric field gradient in 10²¹ V/m².

```
S3, r²SCAN, 9×3×2 k-points, smearing of 0.1 eV
warnings on these values: gradients_without_spin_orbit
atom site       density       xx       yy       zz       xy       xz       yz
  32 Sb1    1349285.676   18.162  -15.612   -2.550    0.073   -0.030   14.127
  33 Sb2    1349329.242   17.347  -18.242    0.895   -0.033    0.047   28.310
  34 Sb3    1349283.583   -2.978    2.473    0.505    0.312   -0.356  -22.186
  35 Sb4    1349279.036    8.833  -10.728    1.895   -0.017   -0.172  -15.577
```

```
Sb2Se3, r²SCAN, 5×2×2 k-points, smearing of 0.03 eV
warnings on these values: gradients_without_spin_orbit
atom site       density       xx       yy       zz       xy       xz       yz
  13 Sb1    1349333.464   -7.011    8.311   -1.300    0.000   13.042    0.000
  14 Sb1    1349333.464   -7.011    8.311   -1.300    0.000   13.042    0.000
  15 Sb1    1349333.464   -7.011    8.311   -1.300    0.000  -13.042    0.000
  16 Sb1    1349333.464   -7.011    8.311   -1.300    0.000  -13.042    0.000
  17 Sb2    1349331.148  -13.271    4.230    9.041    0.000   -3.362    0.000
  18 Sb2    1349331.148  -13.271    4.230    9.041    0.000   -3.362    0.000
  19 Sb2    1349331.148  -13.271    4.230    9.041    0.000    3.362    0.000
  20 Sb2    1349331.148  -13.271    4.230    9.041    0.000    3.362    0.000

Sb2Se3, HSE06, 5×2×2 k-points, smearing of 0.03 eV
warnings on these values: gradients_without_spin_orbit
atom site       density       xx       yy       zz       xy       xz       yz
  13 Sb1    1348083.176   -9.059   10.192   -1.134    0.000   15.168    0.000
  14 Sb1    1348083.176   -9.059   10.192   -1.134    0.000   15.168    0.000
  15 Sb1    1348083.176   -9.059   10.192   -1.134    0.000  -15.168    0.000
  16 Sb1    1348083.176   -9.059   10.192   -1.134    0.000  -15.168    0.000
  17 Sb2    1348080.424  -14.735    4.683   10.052    0.000   -4.120    0.000
  18 Sb2    1348080.424  -14.735    4.683   10.052    0.000   -4.120    0.000
  19 Sb2    1348080.424  -14.735    4.683   10.052    0.000    4.120    0.000
  20 Sb2    1348080.424  -14.735    4.683   10.052    0.000    4.120    0.000
```

The warning gradients_without_spin_orbit means that spin–orbit coupling, which was left out, can change the field gradients at and near heavy atoms.

Where a site has several atoms, its value is their mean. Where r²SCAN gives a and HSE06 gives b, the result is (a + b)/2 ± |a − b|/2. That ± shows how much the choice of functional matters. It leaves out any error that both runs share, such as from the structure or from the atoms' vibrations. A value that rests on one functional names it and has no ±, which doesn't make it more certain.

The isomer shift between two sites of one isotope is δ = α Δρ, where Δρ is the difference between the electrons' densities at their nuclei. The factor α depends on how the nucleus's size changes when it is excited, and can have either sign. These runs don't give α, so no shift is stated in mm/s, and whether a spectrometer would resolve two sites is left open. The ratios between one element's differences in density are still those between its differences in isomer shift. A measured line also moves with the atoms' vibrations (the second-order Doppler shift), which isn't included.

Nearly all of the density at a nucleus comes from the innermost shells, which bonding hardly changes, and its total depends on the functional. So a difference is only taken within one functional, from a calculated site that serves as the element's zero. The zero for Sb is Sb1 of Sb2Se3. There r²SCAN's total minus HSE06's is 1349333.464 − 1348083.176 = +1250.288 e/Å³.

| Phase | Site | Atoms | r²SCAN | HSE06 | Density difference Δρ (e/Å³) |
| --- | --- | --- | --- | --- | --- |
| S3 | Sb1 | 1 | 1349285.676 − 1349333.464 = -47.788 | none | -47.79 (r²SCAN) |
| S3 | Sb2 | 1 | 1349329.242 − 1349333.464 = -4.222 | none | -4.22 (r²SCAN) |
| S3 | Sb3 | 1 | 1349283.583 − 1349333.464 = -49.881 | none | -49.88 (r²SCAN) |
| S3 | Sb4 | 1 | 1349279.036 − 1349333.464 = -54.428 | none | -54.43 (r²SCAN) |
| Sb2Se3 | Sb1 | 4 | 1349333.464 − 1349333.464 = +0.000 | 1348083.176 − 1348083.176 = +0.000 | 0 (by definition) |
| Sb2Se3 | Sb2 | 4 | 1349331.148 − 1349333.464 = -2.316 | 1348080.424 − 1348083.176 = -2.752 | -2.53 ± 0.22 |

Among the sites of Sb in S3, Sb2 and Sb4 lie farthest apart in density, and so in isomer shift. Their difference is 1349329.242 − 1349279.036 = +50.206 e/Å³ in r²SCAN. Between S3 and a competing phase, the two sites of Sb in the table that an isomer shift would separate least are Sb2 of S3 and Sb2 of Sb2Se3. Their difference is 1349329.242 − 1349331.148 = -1.906 e/Å³ in r²SCAN.

The field gradient sets the quadrupole splitting, and our DFT code's is a second program's value to set beside VASP's. Each atom's tensor above is diagonalised by itself, and the site's eigenvalues are named so that |Vzz| ≥ |Vyy| ≥ |Vxx|. The asymmetry is η = (Vxx − Vyy)/Vzz. The eigenvalues are in 10²¹ V/m².

| Phase | Site | Functional | Vxx | Vyy | Vzz | η |
| --- | --- | --- | --- | --- | --- | --- |
| S3 | Sb1 | r²SCAN | +6.483 | +18.162 | -24.645 | (6.483 − 18.162)/(-24.645) = 0.474 |
| S3 | Sb2 | r²SCAN | +17.347 | +21.210 | -38.557 | (17.347 − 21.210)/(-38.557) = 0.100 |
| S3 | Sb3 | r²SCAN | -2.986 | -20.719 | +23.705 | (-2.986 − (-20.719))/23.705 = 0.748 |
| S3 | Sb4 | r²SCAN | +8.828 | +12.396 | -21.224 | (8.828 − 12.396)/(-21.224) = 0.168 |
| Sb2Se3 | Sb1 | r²SCAN | +8.311 | +9.195 | -17.506 | (8.311 − 9.195)/(-17.506) = 0.050 |
| Sb2Se3 | Sb1 | HSE06 | +10.192 | +10.581 | -20.774 | (10.192 − 10.581)/(-20.774) = 0.019 |
| Sb2Se3 | Sb2 | r²SCAN | +4.230 | +9.537 | -13.767 | (4.230 − 9.537)/(-13.767) = 0.385 |
| Sb2Se3 | Sb2 | HSE06 | +4.683 | +10.719 | -15.402 | (4.683 − 10.719)/(-15.402) = 0.392 |

Taken together, the runs give these gradients.

| Phase | Site | Atoms | Vzz (10²¹ V/m²) | η |
| --- | --- | --- | --- | --- |
| S3 | Sb1 | 1 | -24.64 (r²SCAN) | 0.47 (r²SCAN) |
| S3 | Sb2 | 1 | -38.56 (r²SCAN) | 0.10 (r²SCAN) |
| S3 | Sb3 | 1 | +23.70 (r²SCAN) | 0.75 (r²SCAN) |
| S3 | Sb4 | 1 | -21.22 (r²SCAN) | 0.17 (r²SCAN) |
| Sb2Se3 | Sb1 | 4 | -19.14 ± 1.63 | 0.03 ± 0.02 |
| Sb2Se3 | Sb2 | 4 | -14.58 ± 0.82 | 0.39 ± <0.01 |

The DFT code runs printed above had no spin, so they give no magnetic field at a nucleus.

### Pictures

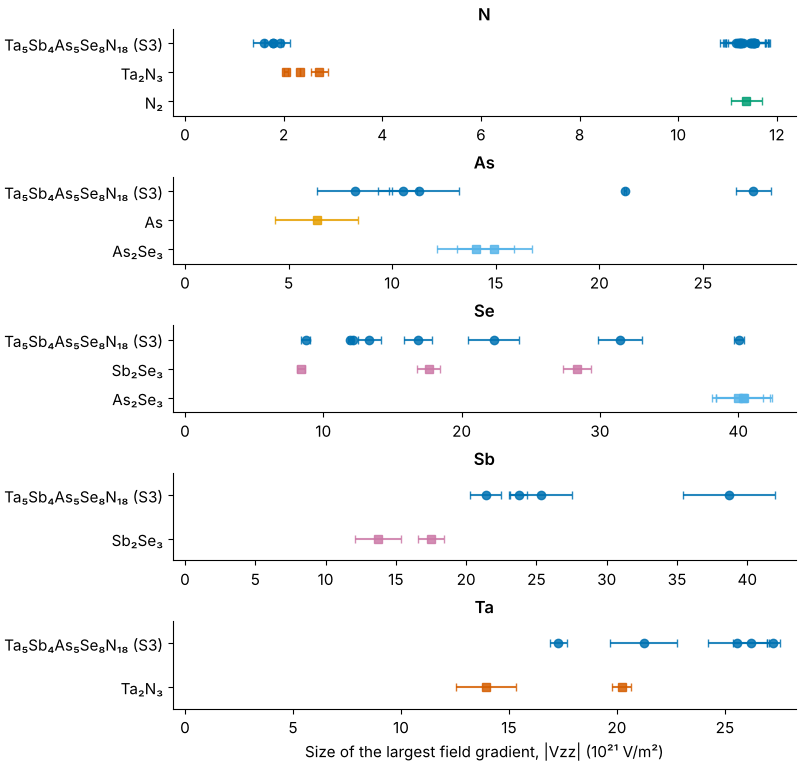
The size of the largest principal field gradient, |Vzz|, at each site of Ta5Sb4As5Se8N18 (S3), as circles, and of its competing phases, as squares, in VASP's r²SCAN. A bar is the change to LAK. Each element has its own scale.


Each is the whole time from the start to the converged result. Like runs can differ several times over from one machine to another.

```
Our DFT code, r²SCAN, densities at the nuclei, Ta5Sb4As5Se8N18 (S3), 40 atoms, 500 eV, 9×3×2 k-points: 1.5 min on 16 virtual CPU cores (Intel(R) Xeon(R) Processor)
Our DFT code, r²SCAN, densities at the nuclei, Sb2Se3, 20 atoms, 500 eV, 5×2×2 k-points: 0.38 min on 16 virtual CPU cores (Intel(R) Xeon(R) Processor @ 2.50GHz)
Our DFT code, HSE06, densities at the nuclei, Sb2Se3, 20 atoms, 500 eV, 5×2×2 k-points: 5.7 min on 16 virtual CPU cores (Intel(R) Xeon(R) Processor @ 2.60GHz)
```

Further known sources of error: the PAW files or their frozen cores; the mesh of k-points or wave vectors.

## Valence photoemission of Ta5Sb4As5Se8N18, polymorph S3

An X-ray ejects a valence electron from close to a nucleus, where its orbital is much as in the free atom. So the spectrum is the density of filled states, with each element's s, p, d and f parts weighted by that atomic shell's cross-section: I(E) = Σ (σ/s) × D(E), with s the share that is explained below. The weights fall at different rates as the photons harden, so two photon energies tell the orbitals apart.

The states are from r²SCAN, at a cutoff of 500 eV, on the structure that r²SCAN+rVV10 relaxed, and are repeated in LAK, a meta-GGA of another design, for an error bar. Their energies are Kohn–Sham levels, which put localised bands at too small a binding energy. Spin–orbit splitting, satellites, lifetimes and the angle of emission are left out. Spectra are broadened to 0.6 eV at half height.

A cross-section is for a whole electron, while D(E) counts only the part of each state that lies inside the atoms' spheres. So each cross-section is divided by the share of the free atom's orbital that lies inside the same sphere. That is rough where the share is small, as for a cation's empty outer shells.

Nothing bound by more than 34 eV is shown. The line of Ta 4f is missing too, since that shell is frozen, though it would lie among these bands and could be the tallest.

Polymorph S3 has the space group P1 and 40 atoms in its cell. Taken as metals: Ta5Sb4As5Se8N18, Ta2N3, As.

For reference, Ta2N3, N2, Sb2Se3, As and As2Se3 are relaxed in the same way and put through the same calculation. They made up the lowest mixture of competing phases at 0 K in the learned potential of the structure search. DFT may favour another mixture, so a sample that split could hold other phases, with other spectra.

The cross-sections are calculated for free atoms in their ground configurations, in the Hartree–Fock–Slater model, without relativity. For each electron of a shell l they are σ = (4π²αω/3)[l R(l − 1)² + (l + 1) R(l + 1)²]/(2l + 1), with R the radial dipole integral to the continuum. Each orbital is given the cross-section of the element's outermost shell of that kind. Where the filled s or p shell beneath is in the valence too, states within 6 eV of that deep band's peak are given the deep shell's cross-section instead. A d or f part with no such shell in the valence is mostly the neighbours' tails, and gets no weight.

| Shell | Level in the free atom (eV) | Barns per electron at 1.5 keV | Barns per electron at 6 keV | Radius set for the sphere (Å) | Share inside it |
| --- | --- | --- | --- | --- | --- |
| N 2s | -23.1 | 576 | 10.3 | 0.85 | 0.757 |
| N 2p | -11.5 | 28.1 | 0.124 | 0.85 | 0.681 |
| As 4s | -17.4 | 904 | 52.7 | 1.19 | 0.734 |
| As 4p | -7.9 | 534 | 13.2 | 1.19 | 0.496 |
| Se 4s | -20.4 | 1070 | 63.6 | 1.2 | 0.805 |
| Se 4p | -9.6 | 695 | 18 | 1.2 | 0.602 |
| Sb 5s | -14.9 | 737 | 50.7 | 1.39 | 0.737 |
| Sb 5p | -7.3 | 516 | 23.3 | 1.39 | 0.503 |
| Sb 4d | -43.0 | 4230 | 58.2 | 1.39 | 0.998 |
| Ta 6s | -6.4 | 252 | 19.2 | 1.45 | 0.276 |
| Ta 6p | -3.3 | 106 | 7.02 | 1.45 | 0.0776 |
| Ta 5d | -8.0 | 1380 | 42.3 | 1.45 | 0.845 |

### Ta5Sb4As5Se8N18, polymorph S3

In r²SCAN, on a 11×4×2 mesh, the Fermi level is at 2.8035 eV. The settings and the last cycles are below, and then, as a sample of VASP's projections, those of the highest filled band at the first k-point. The atoms are 18 N, 5 As, 8 Se, 4 Sb, 5 Ta, in that order.

```
ENCUT = 500
ISMEAR = 0
SIGMA = 0.1
METAGGA = R2SCAN
LORBIT = 1
RWIGS = 0.85 1.19 1.2 1.39 1.45

       N       E                     dE             d eps       ncg     rms          rms(c)
DAV:   9    -0.725585498624E+03   -0.59895E-04   -0.12263E-03 28560   0.170E-01    0.734E-02
DAV:  10    -0.725585516761E+03   -0.18136E-04   -0.35180E-04 21448   0.100E-01
   1 F= -.72558552E+03 E0= -.72557394E+03  d E =-.231506E-01

band   167 # energy    2.53490967 # occ.  1.99985473
ion      s     py     pz     px    dxy    dyz    dz2    dxz  x2-y2  fy3x2   fxyz   fyz2    fz3   fxz2   fzx2    fx3    tot
    1  0.000  0.000  0.000  0.000  0.000  0.000  0.000  0.000  0.000  0.000  0.000  0.000  0.000  0.000  0.000  0.000  0.000
    2  0.000  0.000  0.000  0.000  0.000  0.000  0.000  0.000  0.000  0.000  0.000  0.000  0.000  0.000  0.000  0.000  0.001
    3  0.000  0.000  0.000  0.000  0.000  0.000  0.000  0.000  0.000  0.000  0.000  0.000  0.000  0.000  0.000  0.000  0.000
    4  0.000  0.003  0.001  0.000  0.000  0.000  0.000  0.000  0.000  0.000  0.000  0.000  0.000  0.000  0.000  0.000  0.004
    5  0.000  0.000  0.000  0.000  0.000  0.000  0.000  0.000  0.000  0.000  0.000  0.000  0.000  0.000  0.000  0.000  0.000
    6  0.000  0.000  0.000  0.000  0.000  0.000  0.000  0.000  0.000  0.000  0.000  0.000  0.000  0.000  0.000  0.000  0.000
    7  0.001  0.000  0.000  0.000  0.000  0.000  0.000  0.000  0.000  0.000  0.000  0.000  0.000  0.000  0.000  0.000  0.001
    8  0.000  0.000  0.000  0.000  0.000  0.000  0.000  0.000  0.000  0.000  0.000  0.000  0.000  0.000  0.000  0.000  0.000
    9  0.000  0.000  0.001  0.000  0.000  0.000  0.000  0.000  0.000  0.000  0.000  0.000  0.000  0.000  0.000  0.000  0.002
   10  0.000  0.000  0.000  0.000  0.000  0.000  0.000  0.000  0.000  0.000  0.000  0.000  0.000  0.000  0.000  0.000  0.000
   11  0.000  0.000  0.000  0.000  0.000  0.000  0.000  0.000  0.000  0.000  0.000  0.000  0.000  0.000  0.000  0.000  0.000
   12  0.000  0.000  0.000  0.000  0.000  0.000  0.000  0.000  0.000  0.000  0.000  0.000  0.000  0.000  0.000  0.000  0.000
   13  0.000  0.000  0.000  0.000  0.000  0.000  0.000  0.000  0.000  0.000  0.000  0.000  0.000  0.000  0.000  0.000  0.000
   14  0.000  0.000  0.000  0.000  0.000  0.000  0.000  0.000  0.000  0.000  0.000  0.000  0.000  0.000  0.000  0.000  0.000
   15  0.000  0.000  0.000  0.000  0.000  0.000  0.000  0.000  0.000  0.000  0.000  0.000  0.000  0.000  0.000  0.000  0.000
   16  0.000  0.000  0.000  0.000  0.000  0.000  0.000  0.000  0.000  0.000  0.000  0.000  0.000  0.000  0.000  0.000  0.000
   17  0.000  0.001  0.000  0.000  0.000  0.000  0.000  0.000  0.000  0.000  0.000  0.000  0.000  0.000  0.000  0.000  0.001
   18  0.000  0.000  0.000  0.000  0.000  0.001  0.000  0.000  0.000  0.000  0.000  0.000  0.000  0.000  0.000  0.000  0.002
   19  0.009  0.000  0.002  0.000  0.000  0.000  0.001  0.000  0.000  0.000  0.000  0.000  0.000  0.000  0.000  0.000  0.012
   20  0.002  0.000  0.003  0.000  0.000  0.000  0.001  0.000  0.000  0.000  0.000  0.000  0.000  0.000  0.000  0.000  0.006
   21  0.001  0.001  0.012  0.000  0.000  0.000  0.000  0.000  0.000  0.000  0.000  0.000  0.000  0.000  0.000  0.000  0.013
   22  0.000  0.002  0.004  0.000  0.000  0.000  0.001  0.000  0.002  0.000  0.000  0.000  0.000  0.000  0.000  0.000  0.009
   23  0.000  0.001  0.000  0.000  0.000  0.000  0.000  0.000  0.000  0.000  0.000  0.000  0.000  0.000  0.000  0.000  0.001
   24  0.000  0.019  0.005  0.000  0.000  0.000  0.000  0.000  0.000  0.000  0.000  0.000  0.000  0.000  0.000  0.000  0.024
   25  0.000  0.006  0.011  0.000  0.000  0.000  0.000  0.000  0.000  0.000  0.000  0.000  0.000  0.000  0.000  0.000  0.017
   26  0.000  0.001  0.010  0.000  0.000  0.001  0.000  0.000  0.000  0.000  0.000  0.000  0.000  0.000  0.000  0.000  0.013
   27  0.001  0.031  0.006  0.000  0.000  0.000  0.000  0.000  0.000  0.000  0.000  0.000  0.000  0.000  0.000  0.000  0.039
   28  0.000  0.001  0.052  0.000  0.000  0.000  0.000  0.000  0.000  0.000  0.000  0.000  0.000  0.000  0.000  0.000  0.053
   29  0.000  0.003  0.002  0.000  0.000  0.000  0.000  0.000  0.000  0.000  0.000  0.000  0.000  0.000  0.000  0.000  0.005
   30  0.003  0.001  0.108  0.000  0.000  0.001  0.001  0.000  0.001  0.000  0.000  0.000  0.000  0.000  0.000  0.000  0.115
   31  0.000  0.006  0.006  0.000  0.000  0.000  0.000  0.000  0.000  0.000  0.000  0.000  0.000  0.000  0.000  0.000  0.013
   32  0.001  0.003  0.002  0.000  0.000  0.000  0.000  0.000  0.000  0.000  0.000  0.000  0.000  0.000  0.000  0.000  0.007
   33  0.013  0.002  0.003  0.000  0.000  0.000  0.000  0.000  0.000  0.000  0.000  0.000  0.000  0.000  0.000  0.000  0.018
   34  0.000  0.001  0.005  0.000  0.000  0.000  0.000  0.000  0.000  0.000  0.000  0.000  0.000  0.000  0.000  0.000  0.006
   35  0.001  0.008  0.000  0.000  0.000  0.000  0.000  0.000  0.000  0.000  0.000  0.000  0.000  0.000  0.000  0.000  0.008
   36  0.001  0.001  0.000  0.000  0.000  0.100  0.040  0.000  0.021  0.001  0.000  0.001  0.000  0.000  0.000  0.000  0.165
   37  0.000  0.000  0.000  0.000  0.000  0.013  0.006  0.000  0.008  0.001  0.000  0.000  0.001  0.000  0.000  0.000  0.029
   38  0.000  0.001  0.000  0.000  0.000  0.000  0.002  0.000  0.000  0.000  0.000  0.000  0.000  0.000  0.000  0.000  0.004
   39  0.000  0.000  0.001  0.000  0.000  0.004  0.015  0.000  0.004  0.000  0.000  0.000  0.000  0.000  0.000  0.000  0.023
   40  0.006  0.003  0.000  0.000  0.000  0.015  0.004  0.000  0.021  0.000  0.000  0.000  0.000  0.000  0.000  0.000  0.050
tot    0.041  0.095  0.236  0.001  0.000  0.135  0.071  0.000  0.059  0.003  0.000  0.002  0.001  0.000  0.001  0.000  0.643
```

In LAK, on a 11×4×2 mesh, the Fermi level is at 3.0313 eV. The settings and the last cycles are below, and then, as a sample of VASP's projections, those of the highest filled band at the first k-point. The atoms are 18 N, 5 As, 8 Se, 4 Sb, 5 Ta, in that order.

```
ENCUT = 500
ISMEAR = 0
SIGMA = 0.1
METAGGA = LAK
LORBIT = 1
RWIGS = 0.85 1.19 1.2 1.39 1.45

       N       E                     dE             d eps       ncg     rms          rms(c)
DAV:   6     0.362117552827E+03    0.95521E-04   -0.55514E-05 16960   0.997E-02    0.330E-02
DAV:   7     0.362117565780E+03    0.12953E-04   -0.36152E-05 15752   0.614E-02
   1 F= 0.36211757E+03 E0= 0.36213009E+03  d E =-.250425E-01

band   167 # energy    2.75267962 # occ.  1.99991855
ion      s     py     pz     px    dxy    dyz    dz2    dxz  x2-y2  fy3x2   fxyz   fyz2    fz3   fxz2   fzx2    fx3    tot
    1  0.000  0.000  0.000  0.000  0.000  0.000  0.000  0.000  0.000  0.000  0.000  0.000  0.000  0.000  0.000  0.000  0.000
    2  0.000  0.000  0.000  0.000  0.000  0.000  0.000  0.000  0.000  0.000  0.000  0.000  0.000  0.000  0.000  0.000  0.001
    3  0.000  0.000  0.000  0.000  0.000  0.000  0.000  0.000  0.000  0.000  0.000  0.000  0.000  0.000  0.000  0.000  0.000
    4  0.000  0.003  0.001  0.000  0.000  0.000  0.000  0.000  0.000  0.000  0.000  0.000  0.000  0.000  0.000  0.000  0.004
    5  0.000  0.000  0.000  0.000  0.000  0.000  0.000  0.000  0.000  0.000  0.000  0.000  0.000  0.000  0.000  0.000  0.000
    6  0.000  0.000  0.000  0.000  0.000  0.000  0.000  0.000  0.000  0.000  0.000  0.000  0.000  0.000  0.000  0.000  0.000
    7  0.001  0.000  0.000  0.000  0.000  0.000  0.000  0.000  0.000  0.000  0.000  0.000  0.000  0.000  0.000  0.000  0.001
    8  0.000  0.000  0.000  0.000  0.000  0.000  0.000  0.000  0.000  0.000  0.000  0.000  0.000  0.000  0.000  0.000  0.000
    9  0.000  0.000  0.002  0.000  0.000  0.000  0.000  0.000  0.000  0.000  0.000  0.000  0.000  0.000  0.000  0.000  0.002
   10  0.000  0.000  0.000  0.000  0.000  0.000  0.000  0.000  0.000  0.000  0.000  0.000  0.000  0.000  0.000  0.000  0.000
   11  0.000  0.000  0.000  0.000  0.000  0.000  0.000  0.000  0.000  0.000  0.000  0.000  0.000  0.000  0.000  0.000  0.000
   12  0.000  0.000  0.000  0.000  0.000  0.000  0.000  0.000  0.000  0.000  0.000  0.000  0.000  0.000  0.000  0.000  0.000
   13  0.000  0.000  0.000  0.000  0.000  0.000  0.000  0.000  0.000  0.000  0.000  0.000  0.000  0.000  0.000  0.000  0.000
   14  0.000  0.000  0.000  0.000  0.000  0.000  0.000  0.000  0.000  0.000  0.000  0.000  0.000  0.000  0.000  0.000  0.000
   15  0.000  0.000  0.000  0.000  0.000  0.000  0.000  0.000  0.000  0.000  0.000  0.000  0.000  0.000  0.000  0.000  0.000
   16  0.000  0.000  0.000  0.000  0.000  0.000  0.000  0.000  0.000  0.000  0.000  0.000  0.000  0.000  0.000  0.000  0.000
   17  0.000  0.001  0.000  0.000  0.000  0.000  0.000  0.000  0.000  0.000  0.000  0.000  0.000  0.000  0.000  0.000  0.001
   18  0.000  0.001  0.000  0.000  0.000  0.001  0.000  0.000  0.000  0.000  0.000  0.000  0.000  0.000  0.000  0.000  0.002
   19  0.008  0.000  0.001  0.000  0.000  0.000  0.001  0.000  0.000  0.000  0.000  0.000  0.000  0.000  0.000  0.000  0.010
   20  0.001  0.001  0.003  0.000  0.000  0.000  0.001  0.000  0.000  0.000  0.000  0.000  0.000  0.000  0.000  0.000  0.006
   21  0.001  0.000  0.010  0.000  0.000  0.000  0.000  0.000  0.000  0.000  0.000  0.000  0.000  0.000  0.000  0.000  0.011
   22  0.000  0.001  0.004  0.000  0.000  0.000  0.001  0.000  0.003  0.000  0.000  0.000  0.000  0.000  0.000  0.000  0.010
   23  0.000  0.001  0.000  0.000  0.000  0.000  0.000  0.000  0.000  0.000  0.000  0.000  0.000  0.000  0.000  0.000  0.001
   24  0.000  0.015  0.004  0.000  0.000  0.000  0.000  0.000  0.000  0.000  0.000  0.000  0.000  0.000  0.000  0.000  0.019
   25  0.000  0.005  0.009  0.000  0.000  0.000  0.000  0.000  0.000  0.000  0.000  0.000  0.000  0.000  0.000  0.000  0.015
   26  0.001  0.002  0.009  0.000  0.000  0.001  0.000  0.000  0.000  0.000  0.000  0.000  0.000  0.000  0.000  0.000  0.012
   27  0.001  0.027  0.006  0.000  0.000  0.000  0.000  0.000  0.001  0.000  0.000  0.000  0.000  0.000  0.000  0.000  0.035
   28  0.000  0.001  0.043  0.000  0.000  0.000  0.000  0.000  0.000  0.000  0.000  0.000  0.000  0.000  0.000  0.000  0.045
   29  0.000  0.003  0.002  0.000  0.000  0.000  0.000  0.000  0.000  0.000  0.000  0.000  0.000  0.000  0.000  0.000  0.006
   30  0.003  0.003  0.101  0.000  0.000  0.001  0.001  0.000  0.001  0.000  0.000  0.000  0.000  0.000  0.000  0.000  0.110
   31  0.000  0.006  0.006  0.000  0.000  0.000  0.000  0.000  0.000  0.000  0.000  0.000  0.000  0.000  0.000  0.000  0.012
   32  0.001  0.003  0.003  0.000  0.000  0.000  0.000  0.000  0.000  0.000  0.000  0.000  0.000  0.000  0.000  0.000  0.007
   33  0.013  0.002  0.004  0.000  0.000  0.000  0.000  0.000  0.000  0.000  0.000  0.000  0.000  0.000  0.000  0.000  0.019
   34  0.000  0.001  0.005  0.000  0.000  0.000  0.000  0.000  0.000  0.000  0.000  0.000  0.000  0.000  0.000  0.000  0.006
   35  0.001  0.009  0.000  0.000  0.000  0.000  0.000  0.000  0.000  0.000  0.000  0.000  0.000  0.000  0.000  0.000  0.010
   36  0.001  0.001  0.000  0.000  0.000  0.110  0.044  0.000  0.028  0.002  0.000  0.001  0.000  0.000  0.000  0.000  0.186
   37  0.000  0.000  0.000  0.000  0.000  0.008  0.005  0.000  0.007  0.000  0.000  0.000  0.001  0.000  0.000  0.000  0.021
   38  0.000  0.001  0.000  0.000  0.000  0.000  0.002  0.000  0.000  0.000  0.000  0.000  0.000  0.000  0.000  0.000  0.003
   39  0.000  0.000  0.001  0.000  0.000  0.004  0.013  0.000  0.004  0.000  0.000  0.000  0.000  0.000  0.000  0.000  0.022
   40  0.006  0.004  0.000  0.000  0.000  0.017  0.004  0.000  0.026  0.000  0.000  0.000  0.000  0.000  0.000  0.000  0.057
tot    0.040  0.091  0.215  0.001  0.000  0.142  0.072  0.000  0.070  0.003  0.000  0.002  0.001  0.000  0.001  0.000  0.638
```

The filled states of r²SCAN, per eV and atom, summed from VASP's projections with a Gaussian of standard deviation 0.15 eV, and the two spectra in barns per eV and atom, are below. Rows with next to no filled states are left out.

| Binding energy (eV) | N s | N p | N d | N f | As s | As p | Se s | Se p | Sb s | Sb p | Sb d | Ta s | Ta p | Ta d | At 1.5 keV | At 6 keV |
| --- | --- | --- | --- | --- | --- | --- | --- | --- | --- | --- | --- | --- | --- | --- | --- | --- |
| -0.2 | 0.000 | 0.000 | 0.000 | 0.000 | 0.000 | 0.001 | 0.000 | 0.001 | 0.000 | 0.001 | 0.000 | 0.000 | 0.000 | 0.003 | 19.6 | 0.642 |
| 0.0 | 0.000 | 0.002 | 0.000 | 0.000 | 0.000 | 0.005 | 0.000 | 0.007 | 0.001 | 0.006 | 0.000 | 0.000 | 0.001 | 0.011 | 46.4 | 1.52 |
| 0.2 | 0.000 | 0.003 | 0.000 | 0.000 | 0.001 | 0.008 | 0.000 | 0.018 | 0.002 | 0.009 | 0.000 | 0.000 | 0.001 | 0.021 | 83.6 | 2.71 |
| 0.4 | 0.000 | 0.005 | 0.000 | 0.000 | 0.002 | 0.014 | 0.001 | 0.031 | 0.003 | 0.012 | 0.000 | 0.001 | 0.002 | 0.031 | 128 | 4.15 |
| 0.6 | 0.000 | 0.010 | 0.000 | 0.000 | 0.003 | 0.022 | 0.001 | 0.047 | 0.004 | 0.020 | 0.001 | 0.001 | 0.004 | 0.038 | 177 | 5.69 |
| 0.8 | 0.000 | 0.017 | 0.000 | 0.000 | 0.004 | 0.036 | 0.001 | 0.071 | 0.005 | 0.022 | 0.001 | 0.001 | 0.005 | 0.041 | 219 | 6.96 |
| 1.0 | 0.000 | 0.019 | 0.000 | 0.000 | 0.005 | 0.041 | 0.001 | 0.087 | 0.003 | 0.016 | 0.001 | 0.002 | 0.005 | 0.041 | 245 | 7.65 |
| 1.2 | 0.000 | 0.018 | 0.000 | 0.000 | 0.004 | 0.039 | 0.001 | 0.092 | 0.004 | 0.022 | 0.001 | 0.001 | 0.005 | 0.034 | 258 | 8.02 |
| 1.4 | 0.000 | 0.024 | 0.000 | 0.000 | 0.004 | 0.044 | 0.002 | 0.100 | 0.004 | 0.033 | 0.002 | 0.001 | 0.006 | 0.031 | 269 | 8.34 |
| 1.6 | 0.001 | 0.028 | 0.000 | 0.000 | 0.004 | 0.041 | 0.002 | 0.102 | 0.004 | 0.028 | 0.002 | 0.001 | 0.006 | 0.032 | 276 | 8.55 |
| 1.8 | 0.001 | 0.035 | 0.000 | 0.000 | 0.004 | 0.039 | 0.002 | 0.107 | 0.004 | 0.023 | 0.002 | 0.002 | 0.007 | 0.037 | 282 | 8.75 |
| 2.0 | 0.001 | 0.036 | 0.000 | 0.000 | 0.004 | 0.036 | 0.002 | 0.117 | 0.005 | 0.023 | 0.002 | 0.002 | 0.007 | 0.039 | 289 | 8.97 |
| 2.2 | 0.001 | 0.032 | 0.000 | 0.000 | 0.003 | 0.033 | 0.002 | 0.118 | 0.004 | 0.023 | 0.002 | 0.002 | 0.007 | 0.041 | 294 | 9.12 |
| 2.4 | 0.001 | 0.029 | 0.000 | 0.000 | 0.003 | 0.034 | 0.002 | 0.117 | 0.004 | 0.023 | 0.001 | 0.002 | 0.007 | 0.044 | 295 | 9.2 |
| 2.6 | 0.001 | 0.029 | 0.000 | 0.000 | 0.003 | 0.033 | 0.003 | 0.111 | 0.004 | 0.026 | 0.001 | 0.003 | 0.007 | 0.044 | 292 | 9.21 |
| 2.8 | 0.001 | 0.030 | 0.000 | 0.000 | 0.003 | 0.033 | 0.003 | 0.104 | 0.005 | 0.031 | 0.002 | 0.003 | 0.007 | 0.040 | 284 | 9.04 |
| 3.0 | 0.001 | 0.030 | 0.000 | 0.000 | 0.003 | 0.034 | 0.003 | 0.097 | 0.005 | 0.030 | 0.002 | 0.003 | 0.007 | 0.037 | 267 | 8.58 |
| 3.2 | 0.001 | 0.029 | 0.000 | 0.000 | 0.002 | 0.033 | 0.003 | 0.081 | 0.005 | 0.025 | 0.001 | 0.004 | 0.006 | 0.033 | 247 | 7.96 |
| 3.4 | 0.001 | 0.031 | 0.000 | 0.000 | 0.002 | 0.034 | 0.003 | 0.073 | 0.004 | 0.022 | 0.001 | 0.004 | 0.005 | 0.033 | 235 | 7.54 |
| 3.6 | 0.001 | 0.034 | 0.000 | 0.000 | 0.002 | 0.032 | 0.003 | 0.078 | 0.003 | 0.023 | 0.001 | 0.004 | 0.006 | 0.034 | 232 | 7.46 |
| 3.8 | 0.001 | 0.035 | 0.000 | 0.000 | 0.002 | 0.028 | 0.003 | 0.079 | 0.004 | 0.026 | 0.001 | 0.004 | 0.006 | 0.035 | 231 | 7.46 |
| 4.0 | 0.001 | 0.034 | 0.000 | 0.000 | 0.002 | 0.027 | 0.003 | 0.075 | 0.004 | 0.024 | 0.001 | 0.003 | 0.005 | 0.034 | 227 | 7.35 |
| 4.2 | 0.001 | 0.034 | 0.000 | 0.000 | 0.003 | 0.027 | 0.003 | 0.074 | 0.004 | 0.024 | 0.001 | 0.003 | 0.005 | 0.033 | 222 | 7.19 |
| 4.4 | 0.001 | 0.036 | 0.000 | 0.000 | 0.003 | 0.026 | 0.003 | 0.071 | 0.003 | 0.023 | 0.001 | 0.004 | 0.005 | 0.036 | 214 | 6.95 |
| 4.6 | 0.001 | 0.036 | 0.000 | 0.000 | 0.002 | 0.023 | 0.003 | 0.062 | 0.002 | 0.019 | 0.001 | 0.004 | 0.005 | 0.035 | 203 | 6.6 |
| 4.8 | 0.001 | 0.042 | 0.000 | 0.000 | 0.002 | 0.022 | 0.003 | 0.059 | 0.002 | 0.018 | 0.001 | 0.004 | 0.005 | 0.038 | 189 | 6.18 |
| 5.0 | 0.002 | 0.047 | 0.000 | 0.000 | 0.001 | 0.017 | 0.002 | 0.047 | 0.001 | 0.013 | 0.000 | 0.005 | 0.005 | 0.036 | 174 | 5.68 |
| 5.2 | 0.006 | 0.084 | 0.001 | 0.000 | 0.001 | 0.011 | 0.002 | 0.039 | 0.001 | 0.010 | 0.000 | 0.006 | 0.005 | 0.035 | 166 | 5.34 |
| 5.4 | 0.022 | 0.238 | 0.004 | 0.001 | 0.001 | 0.012 | 0.003 | 0.038 | 0.001 | 0.008 | 0.000 | 0.007 | 0.005 | 0.040 | 170 | 5.3 |
| 5.6 | 0.033 | 0.357 | 0.006 | 0.001 | 0.001 | 0.010 | 0.002 | 0.028 | 0.001 | 0.004 | 0.000 | 0.006 | 0.006 | 0.042 | 178 | 5.42 |
| 5.8 | 0.031 | 0.369 | 0.006 | 0.001 | 0.002 | 0.008 | 0.002 | 0.022 | 0.001 | 0.003 | 0.000 | 0.006 | 0.008 | 0.057 | 181 | 5.6 |
| 6.0 | 0.020 | 0.283 | 0.005 | 0.001 | 0.002 | 0.006 | 0.002 | 0.019 | 0.001 | 0.002 | 0.000 | 0.010 | 0.008 | 0.062 | 169 | 5.44 |
| 6.2 | 0.008 | 0.160 | 0.003 | 0.001 | 0.001 | 0.004 | 0.002 | 0.016 | 0.001 | 0.001 | 0.000 | 0.013 | 0.006 | 0.049 | 135 | 4.53 |
| 6.4 | 0.002 | 0.145 | 0.004 | 0.001 | 0.001 | 0.002 | 0.001 | 0.008 | 0.000 | 0.001 | 0.000 | 0.007 | 0.003 | 0.026 | 98.8 | 3.31 |
| 6.6 | 0.002 | 0.319 | 0.011 | 0.003 | 0.001 | 0.001 | 0.001 | 0.003 | 0.000 | 0.000 | 0.000 | 0.003 | 0.005 | 0.026 | 84.1 | 2.7 |
| 6.8 | 0.003 | 0.487 | 0.017 | 0.005 | 0.001 | 0.001 | 0.001 | 0.003 | 0.000 | 0.000 | 0.000 | 0.005 | 0.006 | 0.032 | 87.8 | 2.75 |
| 7.0 | 0.004 | 0.559 | 0.020 | 0.006 | 0.001 | 0.001 | 0.002 | 0.004 | 0.001 | 0.000 | 0.000 | 0.010 | 0.004 | 0.028 | 88.6 | 2.81 |
| 7.2 | 0.004 | 0.501 | 0.018 | 0.005 | 0.002 | 0.001 | 0.001 | 0.004 | 0.001 | 0.000 | 0.000 | 0.011 | 0.003 | 0.020 | 77.2 | 2.52 |
| 7.4 | 0.003 | 0.392 | 0.014 | 0.004 | 0.002 | 0.000 | 0.001 | 0.002 | 0.002 | 0.000 | 0.000 | 0.008 | 0.002 | 0.012 | 61 | 2.2 |
| 7.6 | 0.001 | 0.147 | 0.005 | 0.002 | 0.006 | 0.001 | 0.000 | 0.002 | 0.011 | 0.001 | 0.000 | 0.002 | 0.001 | 0.003 | 53.6 | 2.44 |
| 7.8 | 0.000 | 0.016 | 0.001 | 0.000 | 0.016 | 0.002 | 0.000 | 0.003 | 0.031 | 0.004 | 0.001 | 0.000 | 0.000 | 0.000 | 58.7 | 3.19 |
| 8.0 | 0.000 | 0.001 | 0.000 | 0.000 | 0.017 | 0.002 | 0.002 | 0.003 | 0.030 | 0.003 | 0.000 | 0.000 | 0.000 | 0.000 | 67.4 | 3.88 |
| 8.2 | 0.000 | 0.001 | 0.000 | 0.000 | 0.024 | 0.003 | 0.005 | 0.004 | 0.033 | 0.002 | 0.000 | 0.000 | 0.000 | 0.000 | 72.8 | 4.27 |
| 8.4 | 0.000 | 0.001 | 0.000 | 0.000 | 0.016 | 0.003 | 0.004 | 0.003 | 0.036 | 0.001 | 0.000 | 0.000 | 0.000 | 0.000 | 74.2 | 4.36 |
| 8.6 | 0.001 | 0.001 | 0.000 | 0.000 | 0.006 | 0.003 | 0.005 | 0.003 | 0.046 | 0.001 | 0.000 | 0.000 | 0.000 | 0.000 | 79.9 | 4.42 |
| 8.8 | 0.016 | 0.005 | 0.000 | 0.000 | 0.008 | 0.003 | 0.007 | 0.003 | 0.044 | 0.001 | 0.000 | 0.000 | 0.000 | 0.000 | 104 | 4.69 |
| 9.0 | 0.114 | 0.038 | 0.001 | 0.000 | 0.007 | 0.002 | 0.006 | 0.003 | 0.030 | 0.001 | 0.000 | 0.000 | 0.000 | 0.000 | 153 | 5.25 |
| 9.2 | 0.234 | 0.077 | 0.002 | 0.000 | 0.013 | 0.002 | 0.006 | 0.003 | 0.024 | 0.001 | 0.000 | 0.000 | 0.000 | 0.000 | 204 | 6 |
| 9.4 | 0.239 | 0.079 | 0.002 | 0.000 | 0.020 | 0.003 | 0.008 | 0.003 | 0.023 | 0.001 | 0.000 | 0.000 | 0.000 | 0.000 | 220 | 6.28 |
| 9.6 | 0.199 | 0.065 | 0.002 | 0.000 | 0.020 | 0.002 | 0.005 | 0.002 | 0.012 | 0.000 | 0.000 | 0.000 | 0.000 | 0.001 | 191 | 5.9 |
| 9.8 | 0.067 | 0.022 | 0.001 | 0.000 | 0.037 | 0.002 | 0.007 | 0.002 | 0.010 | 0.000 | 0.000 | 0.000 | 0.001 | 0.002 | 146 | 5.6 |
| 10.0 | 0.006 | 0.002 | 0.000 | 0.000 | 0.038 | 0.002 | 0.009 | 0.003 | 0.028 | 0.001 | 0.000 | 0.000 | 0.001 | 0.002 | 115 | 5.73 |
| 10.2 | 0.001 | 0.000 | 0.000 | 0.000 | 0.030 | 0.001 | 0.010 | 0.004 | 0.042 | 0.001 | 0.000 | 0.000 | 0.001 | 0.002 | 98.9 | 5.65 |
| 10.4 | 0.000 | 0.000 | 0.000 | 0.000 | 0.027 | 0.001 | 0.011 | 0.004 | 0.033 | 0.001 | 0.000 | 0.000 | 0.001 | 0.001 | 79 | 4.68 |
| 10.6 | 0.000 | 0.000 | 0.000 | 0.000 | 0.010 | 0.001 | 0.005 | 0.002 | 0.022 | 0.000 | 0.000 | 0.000 | 0.000 | 0.000 | 52 | 3.1 |
| 10.8 | 0.000 | 0.000 | 0.000 | 0.000 | 0.003 | 0.000 | 0.001 | 0.000 | 0.005 | 0.000 | 0.000 | 0.000 | 0.000 | 0.000 | 38.3 | 2.24 |
| 11.0 | 0.000 | 0.000 | 0.000 | 0.000 | 0.024 | 0.001 | 0.006 | 0.001 | 0.002 | 0.000 | 0.000 | 0.000 | 0.000 | 0.001 | 51.3 | 2.92 |
| 11.2 | 0.000 | 0.000 | 0.000 | 0.000 | 0.054 | 0.003 | 0.013 | 0.001 | 0.005 | 0.001 | 0.000 | 0.001 | 0.001 | 0.001 | 68.4 | 3.86 |
| 11.4 | 0.000 | 0.000 | 0.000 | 0.000 | 0.038 | 0.002 | 0.007 | 0.001 | 0.006 | 0.001 | 0.000 | 0.000 | 0.000 | 0.000 | 61.5 | 3.48 |
| 11.6 | 0.000 | 0.000 | 0.000 | 0.000 | 0.016 | 0.001 | 0.002 | 0.000 | 0.004 | 0.001 | 0.000 | 0.000 | 0.000 | 0.000 | 40.7 | 2.31 |
| 11.8 | 0.000 | 0.000 | 0.000 | 0.000 | 0.011 | 0.000 | 0.001 | 0.000 | 0.003 | 0.001 | 0.000 | 0.000 | 0.000 | 0.000 | 28.2 | 1.6 |
| 12.0 | 0.000 | 0.000 | 0.000 | 0.000 | 0.014 | 0.001 | 0.003 | 0.000 | 0.002 | 0.001 | 0.000 | 0.000 | 0.000 | 0.000 | 28.6 | 1.63 |
| 12.2 | 0.000 | 0.000 | 0.000 | 0.000 | 0.019 | 0.001 | 0.004 | 0.000 | 0.005 | 0.001 | 0.000 | 0.000 | 0.000 | 0.000 | 36.9 | 2.11 |
| 12.4 | 0.000 | 0.000 | 0.000 | 0.000 | 0.016 | 0.001 | 0.008 | 0.000 | 0.004 | 0.001 | 0.000 | 0.000 | 0.000 | 0.000 | 56.9 | 3.28 |
| 12.6 | 0.000 | 0.000 | 0.000 | 0.000 | 0.021 | 0.001 | 0.034 | 0.000 | 0.006 | 0.001 | 0.000 | 0.000 | 0.000 | 0.001 | 100 | 5.79 |
| 12.8 | 0.000 | 0.000 | 0.000 | 0.000 | 0.023 | 0.001 | 0.096 | 0.000 | 0.008 | 0.001 | 0.000 | 0.000 | 0.001 | 0.003 | 158 | 9.13 |
| 13.0 | 0.001 | 0.000 | 0.000 | 0.000 | 0.020 | 0.002 | 0.126 | 0.001 | 0.006 | 0.001 | 0.000 | 0.001 | 0.002 | 0.004 | 205 | 11.8 |
| 13.2 | 0.002 | 0.000 | 0.000 | 0.000 | 0.016 | 0.002 | 0.152 | 0.001 | 0.002 | 0.001 | 0.000 | 0.001 | 0.002 | 0.004 | 231 | 13.3 |
| 13.4 | 0.003 | 0.000 | 0.000 | 0.000 | 0.020 | 0.002 | 0.158 | 0.002 | 0.002 | 0.001 | 0.000 | 0.001 | 0.002 | 0.004 | 235 | 13.5 |
| 13.6 | 0.004 | 0.000 | 0.000 | 0.000 | 0.017 | 0.001 | 0.133 | 0.001 | 0.003 | 0.001 | 0.000 | 0.001 | 0.002 | 0.003 | 216 | 12.4 |
| 13.8 | 0.003 | 0.000 | 0.000 | 0.000 | 0.010 | 0.001 | 0.111 | 0.001 | 0.004 | 0.002 | 0.000 | 0.001 | 0.002 | 0.002 | 190 | 11 |
| 14.0 | 0.003 | 0.000 | 0.000 | 0.000 | 0.012 | 0.001 | 0.111 | 0.001 | 0.005 | 0.002 | 0.000 | 0.001 | 0.001 | 0.002 | 167 | 9.67 |
| 14.2 | 0.002 | 0.000 | 0.000 | 0.000 | 0.013 | 0.001 | 0.078 | 0.001 | 0.006 | 0.001 | 0.000 | 0.001 | 0.001 | 0.001 | 141 | 8.19 |
| 14.4 | 0.001 | 0.000 | 0.000 | 0.000 | 0.013 | 0.001 | 0.062 | 0.001 | 0.008 | 0.001 | 0.000 | 0.000 | 0.000 | 0.001 | 116 | 6.74 |
| 14.6 | 0.001 | 0.000 | 0.000 | 0.000 | 0.011 | 0.001 | 0.052 | 0.001 | 0.009 | 0.001 | 0.000 | 0.000 | 0.000 | 0.000 | 93.6 | 5.39 |
| 14.8 | 0.003 | 0.000 | 0.000 | 0.000 | 0.007 | 0.000 | 0.033 | 0.000 | 0.007 | 0.001 | 0.000 | 0.000 | 0.000 | 0.000 | 73 | 3.91 |
| 15.0 | 0.023 | 0.000 | 0.000 | 0.000 | 0.003 | 0.000 | 0.012 | 0.000 | 0.003 | 0.000 | 0.000 | 0.001 | 0.003 | 0.004 | 62.9 | 2.7 |
| 15.2 | 0.054 | 0.000 | 0.000 | 0.000 | 0.000 | 0.000 | 0.002 | 0.000 | 0.000 | 0.000 | 0.000 | 0.001 | 0.005 | 0.010 | 66.8 | 2.17 |
| 15.4 | 0.060 | 0.000 | 0.000 | 0.000 | 0.000 | 0.000 | 0.001 | 0.000 | 0.000 | 0.000 | 0.000 | 0.001 | 0.004 | 0.012 | 78.1 | 2.22 |
| 15.6 | 0.076 | 0.000 | 0.000 | 0.000 | 0.000 | 0.000 | 0.002 | 0.000 | 0.000 | 0.000 | 0.000 | 0.002 | 0.006 | 0.013 | 92.4 | 2.59 |
| 15.8 | 0.101 | 0.000 | 0.000 | 0.000 | 0.000 | 0.000 | 0.002 | 0.000 | 0.000 | 0.000 | 0.000 | 0.004 | 0.009 | 0.016 | 98.2 | 2.8 |
| 16.0 | 0.069 | 0.000 | 0.000 | 0.000 | 0.000 | 0.000 | 0.002 | 0.000 | 0.000 | 0.000 | 0.000 | 0.005 | 0.006 | 0.009 | 84.9 | 2.5 |
| 16.2 | 0.049 | 0.000 | 0.000 | 0.000 | 0.000 | 0.000 | 0.002 | 0.000 | 0.000 | 0.000 | 0.000 | 0.005 | 0.005 | 0.005 | 62.8 | 1.93 |
| 16.4 | 0.034 | 0.000 | 0.000 | 0.000 | 0.000 | 0.000 | 0.001 | 0.000 | 0.000 | 0.000 | 0.000 | 0.004 | 0.004 | 0.003 | 43.1 | 1.37 |
| 16.6 | 0.018 | 0.000 | 0.000 | 0.000 | 0.000 | 0.000 | 0.000 | 0.000 | 0.000 | 0.000 | 0.000 | 0.003 | 0.002 | 0.001 | 29.3 | 0.952 |
| 16.8 | 0.017 | 0.000 | 0.000 | 0.000 | 0.000 | 0.000 | 0.000 | 0.000 | 0.000 | 0.000 | 0.000 | 0.003 | 0.002 | 0.001 | 23.6 | 0.787 |
| 17.0 | 0.020 | 0.000 | 0.000 | 0.000 | 0.000 | 0.000 | 0.001 | 0.000 | 0.000 | 0.000 | 0.000 | 0.004 | 0.002 | 0.001 | 23.4 | 0.798 |
| 17.2 | 0.023 | 0.000 | 0.000 | 0.000 | 0.000 | 0.000 | 0.001 | 0.000 | 0.000 | 0.000 | 0.000 | 0.005 | 0.002 | 0.001 | 21.4 | 0.738 |
| 17.4 | 0.011 | 0.000 | 0.000 | 0.000 | 0.000 | 0.000 | 0.000 | 0.000 | 0.000 | 0.000 | 0.000 | 0.002 | 0.001 | 0.000 | 13.9 | 0.481 |
| 17.6 | 0.001 | 0.000 | 0.000 | 0.000 | 0.000 | 0.000 | 0.000 | 0.000 | 0.000 | 0.000 | 0.000 | 0.000 | 0.000 | 0.000 | 5.58 | 0.194 |
| 24.0 | 0.001 | 0.000 | 0.000 | 0.000 | 0.000 | 0.000 | 0.000 | 0.000 | 0.000 | 0.000 | 0.000 | 0.000 | 0.000 | 0.000 | 18.8 | 0.329 |
| 24.2 | 0.033 | 0.014 | 0.002 | 0.000 | 0.000 | 0.000 | 0.000 | 0.000 | 0.000 | 0.000 | 0.000 | 0.000 | 0.000 | 0.000 | 73.3 | 1.29 |
| 24.4 | 0.227 | 0.093 | 0.011 | 0.003 | 0.000 | 0.000 | 0.000 | 0.000 | 0.000 | 0.000 | 0.000 | 0.000 | 0.000 | 0.000 | 171 | 3.01 |
| 24.6 | 0.411 | 0.169 | 0.020 | 0.005 | 0.000 | 0.000 | 0.000 | 0.000 | 0.000 | 0.000 | 0.000 | 0.000 | 0.000 | 0.000 | 253 | 4.45 |
| 24.8 | 0.406 | 0.167 | 0.020 | 0.004 | 0.000 | 0.000 | 0.000 | 0.000 | 0.000 | 0.000 | 0.000 | 0.000 | 0.000 | 0.000 | 249 | 4.36 |
| 25.0 | 0.201 | 0.082 | 0.010 | 0.002 | 0.000 | 0.000 | 0.000 | 0.000 | 0.000 | 0.000 | 0.000 | 0.000 | 0.000 | 0.000 | 161 | 2.83 |
| 25.2 | 0.026 | 0.011 | 0.001 | 0.000 | 0.000 | 0.000 | 0.000 | 0.000 | 0.000 | 0.000 | 0.000 | 0.000 | 0.000 | 0.000 | 66 | 1.16 |
| 25.4 | 0.001 | 0.000 | 0.000 | 0.000 | 0.000 | 0.000 | 0.000 | 0.000 | 0.000 | 0.000 | 0.000 | 0.000 | 0.000 | 0.000 | 16.1 | 0.283 |
| 29.2 | 0.000 | 0.000 | 0.000 | 0.000 | 0.000 | 0.000 | 0.000 | 0.000 | 0.000 | 0.000 | 0.013 | 0.000 | 0.000 | 0.000 | 452 | 6.23 |
| 29.4 | 0.000 | 0.000 | 0.000 | 0.000 | 0.000 | 0.000 | 0.000 | 0.000 | 0.000 | 0.000 | 0.214 | 0.000 | 0.000 | 0.000 | 1390 | 19.2 |
| 29.6 | 0.000 | 0.000 | 0.000 | 0.000 | 0.000 | 0.000 | 0.000 | 0.000 | 0.000 | 0.000 | 0.754 | 0.000 | 0.000 | 0.000 | 2670 | 36.8 |
| 29.8 | 0.000 | 0.000 | 0.000 | 0.000 | 0.000 | 0.000 | 0.000 | 0.000 | 0.000 | 0.000 | 0.935 | 0.000 | 0.000 | 0.000 | 3610 | 49.7 |
| 30.0 | 0.000 | 0.000 | 0.000 | 0.000 | 0.000 | 0.000 | 0.000 | 0.000 | 0.000 | 0.000 | 0.898 | 0.000 | 0.000 | 0.000 | 4090 | 56.4 |
| 30.2 | 0.000 | 0.000 | 0.000 | 0.000 | 0.000 | 0.000 | 0.000 | 0.000 | 0.000 | 0.000 | 1.244 | 0.000 | 0.000 | 0.000 | 4020 | 55.4 |
| 30.4 | 0.000 | 0.000 | 0.000 | 0.000 | 0.000 | 0.000 | 0.000 | 0.000 | 0.000 | 0.000 | 0.765 | 0.000 | 0.000 | 0.000 | 2900 | 39.9 |
| 30.6 | 0.000 | 0.000 | 0.000 | 0.000 | 0.000 | 0.000 | 0.000 | 0.000 | 0.000 | 0.000 | 0.116 | 0.000 | 0.000 | 0.000 | 1310 | 18 |
| 30.8 | 0.000 | 0.000 | 0.000 | 0.000 | 0.000 | 0.000 | 0.000 | 0.000 | 0.000 | 0.000 | 0.004 | 0.000 | 0.000 | 0.000 | 346 | 4.77 |

The peaks at 1.5 keV are below. A peak's place in LAK is the energy that has the same share of the electrons above it.

| Phase | Binding energy (eV) | In LAK (eV) | Height (b/eV per atom) | Made of |
| --- | --- | --- | --- | --- |
| S3 | 2.4 ± 0.1 | 2.5 | 295 | Se p 45%, Ta d 24%, As p 12% |
| S3 | 9.4 ± 0.3 | 9.7 | 220 | N s 72%, As s 10% |
| S3 | 11.2 ± 0.1 | 11.3 | 68.4 | As s 67%, Se s 16% |
| S3 | 13.3 ± 0.1 | 13.4 | 237 | Se s 82% |
| S3 | 15.8 ± 0.5 | 16.3 | 98.2 | N s 63%, Ta d 21% |
| S3 | 24.7 ± 0.5 | 25.2 | 264 | N s 98% |
| S3 | 30.1 ± 0.3 | 30.4 | 4170 | Sb d 100% |

### Ta2N3, a competing phase

In r²SCAN, on a 12×5×5 mesh, the Fermi level is at 12.5821 eV. The settings and the last cycles are below, and then, as a sample of VASP's projections, those of the highest filled band at the first k-point. The atoms are 12 N, 8 Ta, in that order.

```
ENCUT = 500
ISMEAR = 0
SIGMA = 0.1
METAGGA = R2SCAN
LORBIT = 1
RWIGS = 0.85 1.45

       N       E                     dE             d eps       ncg     rms          rms(c)
DAV:   6    -0.543720965516E+03    0.27419E-04   -0.89247E-05 13472   0.605E-02    0.164E-02
DAV:   7    -0.543720967185E+03   -0.16695E-05   -0.11211E-05 10024   0.305E-02
   1 F= -.54372097E+03 E0= -.54370733E+03  d E =-.272681E-01

band    84 # energy   12.55060871 # occ.  1.34433316
ion      s     py     pz     px    dxy    dyz    dz2    dxz  x2-y2  fy3x2   fxyz   fyz2    fz3   fxz2   fzx2    fx3    tot
    1  0.002  0.000  0.022  0.003  0.000  0.000  0.000  0.000  0.000  0.000  0.000  0.000  0.000  0.000  0.000  0.000  0.027
    2  0.002  0.000  0.022  0.003  0.000  0.000  0.000  0.000  0.000  0.000  0.000  0.000  0.000  0.000  0.000  0.000  0.027
    3  0.002  0.000  0.022  0.003  0.000  0.000  0.000  0.000  0.000  0.000  0.000  0.000  0.000  0.000  0.000  0.000  0.027
    4  0.002  0.000  0.022  0.003  0.000  0.000  0.000  0.000  0.000  0.000  0.000  0.000  0.000  0.000  0.000  0.000  0.027
    5  0.001  0.000  0.016  0.009  0.000  0.000  0.000  0.000  0.002  0.000  0.000  0.000  0.000  0.000  0.000  0.000  0.028
    6  0.001  0.000  0.016  0.009  0.000  0.000  0.000  0.000  0.002  0.000  0.000  0.000  0.000  0.000  0.000  0.000  0.028
    7  0.001  0.000  0.016  0.009  0.000  0.000  0.000  0.000  0.002  0.000  0.000  0.000  0.000  0.000  0.000  0.000  0.028
    8  0.001  0.000  0.016  0.009  0.000  0.000  0.000  0.000  0.002  0.000  0.000  0.000  0.000  0.000  0.000  0.000  0.028
    9  0.000  0.000  0.002  0.000  0.000  0.000  0.000  0.000  0.000  0.000  0.000  0.000  0.000  0.000  0.000  0.000  0.002
   10  0.000  0.000  0.002  0.000  0.000  0.000  0.000  0.000  0.000  0.000  0.000  0.000  0.000  0.000  0.000  0.000  0.002
   11  0.000  0.000  0.002  0.000  0.000  0.000  0.000  0.000  0.000  0.000  0.000  0.000  0.000  0.000  0.000  0.000  0.002
   12  0.000  0.000  0.002  0.000  0.000  0.000  0.000  0.000  0.000  0.000  0.000  0.000  0.000  0.000  0.000  0.000  0.002
   13  0.003  0.000  0.000  0.002  0.000  0.000  0.051  0.030  0.010  0.000  0.000  0.000  0.000  0.000  0.001  0.001  0.098
   14  0.003  0.000  0.000  0.002  0.000  0.000  0.051  0.030  0.010  0.000  0.000  0.000  0.000  0.000  0.001  0.001  0.098
   15  0.003  0.000  0.000  0.002  0.000  0.000  0.051  0.030  0.010  0.000  0.000  0.000  0.000  0.000  0.001  0.001  0.098
   16  0.003  0.000  0.000  0.002  0.000  0.000  0.051  0.030  0.010  0.000  0.000  0.000  0.000  0.000  0.001  0.001  0.098
   17  0.001  0.000  0.001  0.000  0.000  0.000  0.000  0.004  0.025  0.000  0.000  0.000  0.000  0.001  0.000  0.006  0.038
   18  0.001  0.000  0.001  0.000  0.000  0.000  0.000  0.004  0.025  0.000  0.000  0.000  0.000  0.001  0.000  0.006  0.038
   19  0.001  0.000  0.001  0.000  0.000  0.000  0.000  0.004  0.025  0.000  0.000  0.000  0.000  0.001  0.000  0.006  0.038
   20  0.001  0.000  0.001  0.000  0.000  0.000  0.000  0.004  0.025  0.000  0.000  0.000  0.000  0.001  0.000  0.006  0.038
tot    0.026  0.000  0.166  0.056  0.000  0.000  0.205  0.137  0.144  0.000  0.000  0.000  0.002  0.003  0.005  0.030  0.775
```

In LAK, on a 12×5×5 mesh, the Fermi level is at 12.9346 eV. The settings and the last cycles are below, and then, as a sample of VASP's projections, those of the highest filled band at the first k-point. The atoms are 12 N, 8 Ta, in that order.

```
ENCUT = 500
ISMEAR = 0
SIGMA = 0.1
METAGGA = LAK
LORBIT = 1
RWIGS = 0.85 1.45

       N       E                     dE             d eps       ncg     rms          rms(c)
DAV:   7     0.237195655409E+03   -0.25782E-03   -0.48020E-04 17152   0.121E-01    0.516E-01
DAV:   8     0.237195649858E+03   -0.55518E-05   -0.12898E-04 14696   0.613E-02
   1 F= 0.23719565E+03 E0= 0.23720900E+03  d E =-.267058E-01

band    84 # energy   12.90565838 # occ.  1.31782272
ion      s     py     pz     px    dxy    dyz    dz2    dxz  x2-y2  fy3x2   fxyz   fyz2    fz3   fxz2   fzx2    fx3    tot
    1  0.002  0.000  0.022  0.002  0.000  0.000  0.000  0.000  0.000  0.000  0.000  0.000  0.000  0.000  0.000  0.000  0.026
    2  0.002  0.000  0.022  0.002  0.000  0.000  0.000  0.000  0.000  0.000  0.000  0.000  0.000  0.000  0.000  0.000  0.026
    3  0.002  0.000  0.022  0.002  0.000  0.000  0.000  0.000  0.000  0.000  0.000  0.000  0.000  0.000  0.000  0.000  0.026
    4  0.002  0.000  0.022  0.002  0.000  0.000  0.000  0.000  0.000  0.000  0.000  0.000  0.000  0.000  0.000  0.000  0.026
    5  0.001  0.000  0.016  0.009  0.000  0.000  0.000  0.000  0.002  0.000  0.000  0.000  0.000  0.000  0.000  0.000  0.027
    6  0.001  0.000  0.016  0.009  0.000  0.000  0.000  0.000  0.002  0.000  0.000  0.000  0.000  0.000  0.000  0.000  0.027
    7  0.001  0.000  0.016  0.009  0.000  0.000  0.000  0.000  0.002  0.000  0.000  0.000  0.000  0.000  0.000  0.000  0.027
    8  0.001  0.000  0.016  0.009  0.000  0.000  0.000  0.000  0.002  0.000  0.000  0.000  0.000  0.000  0.000  0.000  0.027
    9  0.000  0.000  0.002  0.000  0.000  0.000  0.000  0.000  0.000  0.000  0.000  0.000  0.000  0.000  0.000  0.000  0.002
   10  0.000  0.000  0.002  0.000  0.000  0.000  0.000  0.000  0.000  0.000  0.000  0.000  0.000  0.000  0.000  0.000  0.002
   11  0.000  0.000  0.002  0.000  0.000  0.000  0.000  0.000  0.000  0.000  0.000  0.000  0.000  0.000  0.000  0.000  0.002
   12  0.000  0.000  0.002  0.000  0.000  0.000  0.000  0.000  0.000  0.000  0.000  0.000  0.000  0.000  0.000  0.000  0.002
   13  0.003  0.000  0.000  0.002  0.000  0.000  0.050  0.030  0.010  0.000  0.000  0.000  0.000  0.000  0.001  0.001  0.098
   14  0.003  0.000  0.000  0.002  0.000  0.000  0.050  0.030  0.010  0.000  0.000  0.000  0.000  0.000  0.001  0.001  0.098
   15  0.003  0.000  0.000  0.002  0.000  0.000  0.050  0.030  0.010  0.000  0.000  0.000  0.000  0.000  0.001  0.001  0.098
   16  0.003  0.000  0.000  0.002  0.000  0.000  0.050  0.030  0.010  0.000  0.000  0.000  0.000  0.000  0.001  0.001  0.098
   17  0.001  0.000  0.001  0.000  0.000  0.000  0.000  0.004  0.025  0.000  0.000  0.000  0.000  0.001  0.000  0.006  0.039
   18  0.001  0.000  0.001  0.000  0.000  0.000  0.000  0.004  0.025  0.000  0.000  0.000  0.000  0.001  0.000  0.006  0.039
   19  0.001  0.000  0.001  0.000  0.000  0.000  0.000  0.004  0.025  0.000  0.000  0.000  0.000  0.001  0.000  0.006  0.039
   20  0.001  0.000  0.001  0.000  0.000  0.000  0.000  0.004  0.025  0.000  0.000  0.000  0.000  0.001  0.000  0.006  0.039
tot    0.023  0.000  0.163  0.054  0.000  0.000  0.203  0.136  0.148  0.000  0.000  0.000  0.002  0.003  0.006  0.031  0.770
```

The filled states of r²SCAN, per eV and atom, summed from VASP's projections with a Gaussian of standard deviation 0.15 eV, and the two spectra in barns per eV and atom, are below. Rows with next to no filled states are left out.

| Binding energy (eV) | N s | N p | Ta s | Ta p | Ta d | Ta f | At 1.5 keV | At 6 keV |
| --- | --- | --- | --- | --- | --- | --- | --- | --- |
| -0.4 | 0.000 | 0.000 | 0.000 | 0.000 | 0.001 | 0.000 | 14.5 | 0.461 |
| -0.2 | 0.000 | 0.006 | 0.000 | 0.001 | 0.015 | 0.001 | 47 | 1.49 |
| 0.0 | 0.001 | 0.025 | 0.001 | 0.002 | 0.062 | 0.003 | 95.5 | 3.02 |
| 0.2 | 0.001 | 0.040 | 0.002 | 0.003 | 0.093 | 0.005 | 129 | 4.08 |
| 0.4 | 0.001 | 0.036 | 0.001 | 0.002 | 0.079 | 0.005 | 130 | 4.09 |
| 0.6 | 0.001 | 0.033 | 0.001 | 0.002 | 0.065 | 0.004 | 111 | 3.48 |
| 0.8 | 0.001 | 0.031 | 0.001 | 0.001 | 0.051 | 0.003 | 86.8 | 2.72 |
| 1.0 | 0.001 | 0.026 | 0.001 | 0.001 | 0.033 | 0.003 | 64.6 | 2.03 |
| 1.2 | 0.001 | 0.031 | 0.001 | 0.002 | 0.025 | 0.003 | 50.6 | 1.62 |
| 1.4 | 0.001 | 0.045 | 0.001 | 0.003 | 0.022 | 0.004 | 47.1 | 1.56 |
| 1.6 | 0.001 | 0.065 | 0.001 | 0.004 | 0.022 | 0.005 | 55.3 | 1.9 |
| 1.8 | 0.002 | 0.105 | 0.002 | 0.007 | 0.032 | 0.007 | 76.8 | 2.68 |
| 2.0 | 0.002 | 0.169 | 0.003 | 0.012 | 0.052 | 0.012 | 105 | 3.69 |
| 2.2 | 0.002 | 0.194 | 0.004 | 0.015 | 0.060 | 0.013 | 127 | 4.53 |
| 2.4 | 0.002 | 0.189 | 0.004 | 0.016 | 0.060 | 0.013 | 149 | 5.34 |
| 2.6 | 0.002 | 0.230 | 0.005 | 0.021 | 0.081 | 0.015 | 182 | 6.52 |
| 2.8 | 0.003 | 0.286 | 0.006 | 0.026 | 0.110 | 0.019 | 216 | 7.7 |
| 3.0 | 0.003 | 0.286 | 0.005 | 0.026 | 0.112 | 0.019 | 234 | 8.29 |
| 3.2 | 0.004 | 0.271 | 0.005 | 0.025 | 0.111 | 0.018 | 243 | 8.56 |
| 3.4 | 0.004 | 0.277 | 0.006 | 0.025 | 0.123 | 0.018 | 256 | 8.99 |
| 3.6 | 0.005 | 0.289 | 0.007 | 0.029 | 0.134 | 0.018 | 267 | 9.41 |
| 3.8 | 0.004 | 0.269 | 0.007 | 0.029 | 0.129 | 0.015 | 267 | 9.41 |
| 4.0 | 0.004 | 0.232 | 0.007 | 0.024 | 0.120 | 0.013 | 263 | 9.27 |
| 4.2 | 0.004 | 0.244 | 0.008 | 0.024 | 0.133 | 0.014 | 269 | 9.4 |
| 4.4 | 0.004 | 0.247 | 0.008 | 0.025 | 0.141 | 0.014 | 272 | 9.48 |
| 4.6 | 0.004 | 0.218 | 0.007 | 0.023 | 0.130 | 0.012 | 266 | 9.26 |
| 4.8 | 0.004 | 0.197 | 0.006 | 0.020 | 0.124 | 0.010 | 269 | 9.32 |
| 5.0 | 0.004 | 0.222 | 0.008 | 0.023 | 0.145 | 0.010 | 291 | 10.1 |
| 5.2 | 0.005 | 0.254 | 0.010 | 0.028 | 0.166 | 0.011 | 319 | 11.2 |
| 5.4 | 0.005 | 0.254 | 0.012 | 0.028 | 0.166 | 0.011 | 337 | 11.9 |
| 5.6 | 0.007 | 0.262 | 0.016 | 0.029 | 0.171 | 0.011 | 343 | 12.2 |
| 5.8 | 0.007 | 0.260 | 0.017 | 0.030 | 0.170 | 0.011 | 335 | 12 |
| 6.0 | 0.006 | 0.224 | 0.015 | 0.028 | 0.147 | 0.008 | 312 | 11.2 |
| 6.2 | 0.006 | 0.202 | 0.013 | 0.027 | 0.135 | 0.007 | 288 | 10.4 |
| 6.4 | 0.006 | 0.195 | 0.013 | 0.026 | 0.131 | 0.006 | 269 | 9.77 |
| 6.6 | 0.006 | 0.171 | 0.013 | 0.024 | 0.112 | 0.005 | 252 | 9.25 |
| 6.8 | 0.006 | 0.169 | 0.014 | 0.024 | 0.109 | 0.005 | 246 | 9.12 |
| 7.0 | 0.007 | 0.185 | 0.018 | 0.027 | 0.120 | 0.005 | 244 | 9.1 |
| 7.2 | 0.006 | 0.167 | 0.019 | 0.023 | 0.109 | 0.004 | 224 | 8.46 |
| 7.4 | 0.004 | 0.121 | 0.018 | 0.015 | 0.077 | 0.003 | 199 | 7.59 |
| 7.6 | 0.005 | 0.123 | 0.023 | 0.014 | 0.076 | 0.003 | 198 | 7.71 |
| 7.8 | 0.007 | 0.169 | 0.037 | 0.017 | 0.105 | 0.005 | 219 | 8.64 |
| 8.0 | 0.007 | 0.174 | 0.043 | 0.016 | 0.107 | 0.004 | 223 | 8.87 |
| 8.2 | 0.005 | 0.136 | 0.039 | 0.011 | 0.083 | 0.003 | 192 | 7.73 |
| 8.4 | 0.003 | 0.101 | 0.032 | 0.007 | 0.062 | 0.002 | 141 | 5.76 |
| 8.6 | 0.002 | 0.056 | 0.019 | 0.003 | 0.034 | 0.001 | 85.7 | 3.52 |
| 8.8 | 0.000 | 0.016 | 0.006 | 0.001 | 0.010 | 0.000 | 39.1 | 1.62 |
| 9.0 | 0.000 | 0.002 | 0.001 | 0.000 | 0.001 | 0.000 | 12.3 | 0.512 |
| 14.8 | 0.004 | 0.000 | 0.000 | 0.000 | 0.000 | 0.000 | 38.1 | 0.954 |
| 15.0 | 0.065 | 0.000 | 0.000 | 0.005 | 0.008 | 0.002 | 127 | 3.19 |
| 15.2 | 0.272 | 0.001 | 0.002 | 0.019 | 0.034 | 0.008 | 266 | 6.67 |
| 15.4 | 0.418 | 0.002 | 0.004 | 0.029 | 0.057 | 0.011 | 374 | 9.4 |
| 15.6 | 0.381 | 0.002 | 0.005 | 0.025 | 0.055 | 0.010 | 398 | 10.1 |
| 15.8 | 0.309 | 0.001 | 0.005 | 0.027 | 0.040 | 0.007 | 384 | 10 |
| 16.0 | 0.362 | 0.002 | 0.009 | 0.035 | 0.045 | 0.008 | 377 | 10.1 |
| 16.2 | 0.334 | 0.002 | 0.012 | 0.031 | 0.043 | 0.007 | 359 | 9.77 |
| 16.4 | 0.265 | 0.002 | 0.013 | 0.022 | 0.036 | 0.005 | 324 | 8.88 |
| 16.6 | 0.267 | 0.003 | 0.016 | 0.020 | 0.040 | 0.004 | 283 | 7.86 |
| 16.8 | 0.202 | 0.002 | 0.016 | 0.016 | 0.026 | 0.003 | 227 | 6.45 |
| 17.0 | 0.125 | 0.002 | 0.015 | 0.012 | 0.010 | 0.002 | 164 | 4.87 |
| 17.2 | 0.098 | 0.001 | 0.015 | 0.009 | 0.005 | 0.001 | 118 | 3.69 |
| 17.4 | 0.079 | 0.001 | 0.014 | 0.007 | 0.003 | 0.001 | 90.8 | 2.93 |
| 17.6 | 0.062 | 0.001 | 0.013 | 0.005 | 0.002 | 0.000 | 72.1 | 2.38 |
| 17.8 | 0.051 | 0.001 | 0.012 | 0.004 | 0.001 | 0.000 | 58.3 | 1.95 |
| 18.0 | 0.043 | 0.000 | 0.010 | 0.003 | 0.001 | 0.000 | 47.6 | 1.61 |
| 18.2 | 0.034 | 0.000 | 0.009 | 0.002 | 0.001 | 0.000 | 38.4 | 1.31 |
| 18.4 | 0.028 | 0.000 | 0.008 | 0.001 | 0.000 | 0.000 | 30 | 1.03 |
| 18.6 | 0.020 | 0.000 | 0.006 | 0.001 | 0.000 | 0.000 | 21.9 | 0.753 |
| 18.8 | 0.012 | 0.000 | 0.004 | 0.000 | 0.000 | 0.000 | 13.6 | 0.47 |
| 19.0 | 0.004 | 0.000 | 0.001 | 0.000 | 0.000 | 0.000 | 6.57 | 0.227 |
| 19.2 | 0.000 | 0.000 | 0.000 | 0.000 | 0.000 | 0.000 | 2.2 | 0.0761 |

The peaks at 1.5 keV are below. A peak's place in LAK is the energy that has the same share of the electrons above it.

| Phase | Binding energy (eV) | In LAK (eV) | Height (b/eV per atom) | Made of |
| --- | --- | --- | --- | --- |
| Ta2N3 | 0.3 ± <0.1 | 0.3 | 134 | Ta d 95% |
| Ta2N3 | 5.6 ± 0.1 | 5.7 | 343 | Ta d 80%, Ta p 12% |
| Ta2N3 | 7.9 ± 0.1 | 8.0 | 225 | Ta d 71%, Ta s 15% |
| Ta2N3 | 15.6 ± 0.6 | 16.2 | 398 | N s 69%, Ta d 20% |

### N2, a competing phase

In r²SCAN, on a 5×5×5 mesh, the highest filled level is at -6.0293 eV. The settings and the last cycles are below, and then, as a sample of VASP's projections, those of the highest filled band at the first k-point. The atoms are 8 N, in that order.

```
ENCUT = 500
ISMEAR = 0
SIGMA = 0.03
METAGGA = R2SCAN
LORBIT = 1
RWIGS = 0.85

       N       E                     dE             d eps       ncg     rms          rms(c)
DAV:   7    -0.736222135995E+02    0.99594E-05   -0.74979E-07   592   0.958E-03    0.609E-04
DAV:   8    -0.736222066020E+02    0.69974E-05   -0.20660E-07   520   0.614E-03
   1 F= -.73622207E+02 E0= -.73622207E+02  d E =-.717538E-30

band    20 # energy   -6.06129502 # occ.  2.00000000
ion      s     py     pz     px    dxy    dyz    dz2    dxz  x2-y2    tot
    1  0.010  0.029  0.028  0.027  0.000  0.001  0.000  0.001  0.000  0.096
    2  0.010  0.029  0.029  0.027  0.000  0.001  0.000  0.001  0.000  0.097
    3  0.010  0.029  0.028  0.027  0.000  0.001  0.000  0.001  0.000  0.096
    4  0.010  0.029  0.028  0.027  0.000  0.001  0.000  0.001  0.000  0.096
    5  0.010  0.029  0.028  0.027  0.000  0.001  0.000  0.001  0.000  0.096
    6  0.010  0.029  0.029  0.027  0.000  0.001  0.000  0.001  0.000  0.097
    7  0.010  0.029  0.028  0.027  0.000  0.001  0.000  0.001  0.000  0.096
    8  0.010  0.029  0.028  0.027  0.000  0.001  0.000  0.001  0.000  0.096
tot    0.078  0.235  0.227  0.216  0.004  0.005  0.000  0.004  0.000  0.769
```

In LAK, on a 5×5×5 mesh, the highest filled level is at -6.1172 eV. The settings and the last cycles are below, and then, as a sample of VASP's projections, those of the highest filled band at the first k-point. The atoms are 8 N, in that order.

```
ENCUT = 500
ISMEAR = 0
SIGMA = 0.03
METAGGA = LAK
LORBIT = 1
RWIGS = 0.85

       N       E                     dE             d eps       ncg     rms          rms(c)
DAV:  12    -0.671897071280E+02    0.19062E-04   -0.24152E-07   472   0.553E-03    0.943E-04
DAV:  13    -0.671897083297E+02   -0.12017E-05   -0.43231E-08   472   0.342E-03
   1 F= -.67189708E+02 E0= -.67189708E+02  d E =-.823181E-16

band    20 # energy   -6.15223124 # occ.  2.00000000
ion      s     py     pz     px    dxy    dyz    dz2    dxz  x2-y2    tot
    1  0.010  0.027  0.029  0.028  0.001  0.000  0.000  0.001  0.000  0.096
    2  0.010  0.027  0.029  0.028  0.001  0.000  0.000  0.001  0.000  0.096
    3  0.010  0.027  0.029  0.028  0.001  0.000  0.000  0.001  0.000  0.096
    4  0.010  0.027  0.029  0.028  0.001  0.000  0.000  0.001  0.000  0.096
    5  0.010  0.027  0.029  0.028  0.001  0.000  0.000  0.001  0.000  0.096
    6  0.010  0.027  0.029  0.028  0.001  0.000  0.000  0.001  0.000  0.096
    7  0.010  0.027  0.029  0.028  0.001  0.000  0.000  0.001  0.000  0.096
    8  0.010  0.027  0.029  0.028  0.001  0.000  0.000  0.001  0.000  0.096
tot    0.076  0.217  0.235  0.228  0.004  0.004  0.000  0.005  0.000  0.769
```

The filled states of r²SCAN, per eV and atom, summed from VASP's projections with a Gaussian of standard deviation 0.15 eV, and the two spectra in barns per eV and atom, are below. Rows with next to no filled states are left out.

| Binding energy (eV) | N s | N p | N d | At 1.5 keV | At 6 keV |
| --- | --- | --- | --- | --- | --- |
| -0.4 | 0.001 | 0.010 | 0.000 | 15.9 | 0.212 |
| -0.2 | 0.025 | 0.230 | 0.005 | 51.8 | 0.688 |
| 0.0 | 0.113 | 1.058 | 0.021 | 97 | 1.28 |
| 0.2 | 0.127 | 1.257 | 0.027 | 107 | 1.41 |
| 0.4 | 0.054 | 0.586 | 0.013 | 73.8 | 0.959 |
| 0.6 | 0.014 | 0.184 | 0.005 | 34.8 | 0.437 |
| 0.8 | 0.004 | 0.067 | 0.002 | 18.2 | 0.179 |
| 1.0 | 0.002 | 0.259 | 0.010 | 27.4 | 0.171 |
| 1.2 | 0.005 | 1.304 | 0.052 | 53.5 | 0.312 |
| 1.4 | 0.013 | 1.951 | 0.076 | 75.8 | 0.469 |
| 1.6 | 0.024 | 1.818 | 0.069 | 76 | 0.505 |
| 1.8 | 0.016 | 1.100 | 0.041 | 53.1 | 0.371 |
| 2.0 | 0.003 | 0.209 | 0.008 | 24.2 | 0.172 |
| 2.2 | 0.000 | 0.009 | 0.000 | 6.69 | 0.0477 |
| 3.2 | 0.000 | 0.000 | 0.000 | 29 | 0.511 |
| 3.4 | 0.028 | 0.009 | 0.000 | 143 | 2.51 |
| 3.6 | 0.401 | 0.133 | 0.003 | 390 | 6.86 |
| 3.8 | 1.231 | 0.411 | 0.011 | 588 | 10.4 |
| 4.0 | 0.746 | 0.250 | 0.006 | 489 | 8.6 |
| 4.2 | 0.083 | 0.028 | 0.001 | 222 | 3.91 |
| 4.4 | 0.002 | 0.001 | 0.000 | 55.4 | 0.974 |
| 18.6 | 0.002 | 0.001 | 0.000 | 85.6 | 1.5 |
| 18.8 | 0.124 | 0.051 | 0.006 | 345 | 6.06 |
| 19.0 | 1.167 | 0.480 | 0.057 | 755 | 13.2 |
| 19.2 | 1.887 | 0.776 | 0.092 | 893 | 15.7 |
| 19.4 | 0.529 | 0.217 | 0.026 | 572 | 10 |
| 19.6 | 0.026 | 0.011 | 0.001 | 199 | 3.48 |

The peaks at 1.5 keV are below. A peak's place in LAK is the energy that has the same share of the electrons above it.

| Phase | Binding energy (eV) | In LAK (eV) | Height (b/eV per atom) | Made of |
| --- | --- | --- | --- | --- |
| N2 | 0.1 ± <0.1 | 0.1 | 109 | N s 65%, N p 35% |
| N2 | 1.5 ± <0.1 | 1.5 | 79.2 | N p 85%, N s 15% |
| N2 | 3.8 ± 0.2 | 4.0 | 588 | N s 98% |
| N2 | 19.2 ± 0.4 | 19.6 | 893 | N s 98% |

### Sb2Se3, a competing phase

In r²SCAN, on a 7×3×3 mesh, the highest filled level is at 3.2954 eV. The settings and the last cycles are below, and then, as a sample of VASP's projections, those of the highest filled band at the first k-point. The atoms are 12 Se, 8 Sb, in that order.

```
ENCUT = 500
ISMEAR = 0
SIGMA = 0.03
METAGGA = R2SCAN
LORBIT = 1
RWIGS = 1.2 1.39

       N       E                     dE             d eps       ncg     rms          rms(c)
DAV:   7    -0.383240223963E+03   -0.58058E-04   -0.81497E-04  5080   0.171E-01    0.791E-02
DAV:   8    -0.383240206609E+03    0.17354E-04   -0.30519E-05  2800   0.990E-02
   1 F= -.38324021E+03 E0= -.38324021E+03  d E =-.705699E-17

band    96 # energy    3.22315247 # occ.  2.00000000
ion      s     py     pz     px    dxy    dyz    dz2    dxz  x2-y2  fy3x2   fxyz   fyz2    fz3   fxz2   fzx2    fx3    tot
    1  0.000  0.000  0.022  0.017  0.000  0.000  0.000  0.000  0.000  0.000  0.000  0.000  0.000  0.000  0.000  0.000  0.040
    2  0.000  0.000  0.022  0.017  0.000  0.000  0.000  0.000  0.000  0.000  0.000  0.000  0.000  0.000  0.000  0.000  0.040
    3  0.000  0.000  0.022  0.017  0.000  0.000  0.000  0.000  0.000  0.000  0.000  0.000  0.000  0.000  0.000  0.000  0.040
    4  0.000  0.000  0.022  0.017  0.000  0.000  0.000  0.000  0.000  0.000  0.000  0.000  0.000  0.000  0.000  0.000  0.040
    5  0.000  0.000  0.004  0.000  0.000  0.000  0.000  0.000  0.000  0.000  0.000  0.000  0.000  0.000  0.000  0.000  0.005
    6  0.000  0.000  0.004  0.000  0.000  0.000  0.000  0.000  0.000  0.000  0.000  0.000  0.000  0.000  0.000  0.000  0.005
    7  0.000  0.000  0.004  0.000  0.000  0.000  0.000  0.000  0.000  0.000  0.000  0.000  0.000  0.000  0.000  0.000  0.005
    8  0.000  0.000  0.004  0.000  0.000  0.000  0.000  0.000  0.000  0.000  0.000  0.000  0.000  0.000  0.000  0.000  0.005
    9  0.000  0.000  0.060  0.001  0.000  0.000  0.000  0.000  0.000  0.000  0.000  0.000  0.000  0.000  0.000  0.000  0.062
   10  0.000  0.000  0.060  0.001  0.000  0.000  0.000  0.000  0.000  0.000  0.000  0.000  0.000  0.000  0.000  0.000  0.062
   11  0.000  0.000  0.060  0.001  0.000  0.000  0.000  0.000  0.000  0.000  0.000  0.000  0.000  0.000  0.000  0.000  0.062
   12  0.000  0.000  0.060  0.001  0.000  0.000  0.000  0.000  0.000  0.000  0.000  0.000  0.000  0.000  0.000  0.000  0.062
   13  0.015  0.000  0.001  0.000  0.000  0.000  0.000  0.000  0.000  0.000  0.000  0.000  0.000  0.000  0.000  0.000  0.017
   14  0.015  0.000  0.001  0.000  0.000  0.000  0.000  0.000  0.000  0.000  0.000  0.000  0.000  0.000  0.000  0.000  0.017
   15  0.015  0.000  0.001  0.000  0.000  0.000  0.000  0.000  0.000  0.000  0.000  0.000  0.000  0.000  0.000  0.000  0.017
   16  0.015  0.000  0.001  0.000  0.000  0.000  0.000  0.000  0.000  0.000  0.000  0.000  0.000  0.000  0.000  0.000  0.017
   17  0.022  0.000  0.001  0.002  0.000  0.000  0.000  0.000  0.001  0.000  0.000  0.000  0.000  0.000  0.000  0.000  0.027
   18  0.022  0.000  0.001  0.002  0.000  0.000  0.000  0.000  0.001  0.000  0.000  0.000  0.000  0.000  0.000  0.000  0.027
   19  0.022  0.000  0.001  0.002  0.000  0.000  0.000  0.000  0.001  0.000  0.000  0.000  0.000  0.000  0.000  0.000  0.027
   20  0.022  0.000  0.001  0.002  0.000  0.000  0.000  0.000  0.001  0.000  0.000  0.000  0.000  0.000  0.000  0.000  0.027
tot    0.148  0.000  0.355  0.084  0.000  0.000  0.003  0.001  0.008  0.000  0.000  0.000  0.001  0.002  0.001  0.002  0.605
```

In LAK, on a 7×3×3 mesh, the highest filled level is at 3.6171 eV. The settings and the last cycles are below, and then, as a sample of VASP's projections, those of the highest filled band at the first k-point. The atoms are 12 Se, 8 Sb, in that order.

```
ENCUT = 500
ISMEAR = 0
SIGMA = 0.03
METAGGA = LAK
LORBIT = 1
RWIGS = 1.2 1.39

       N       E                     dE             d eps       ncg     rms          rms(c)
DAV:   9     0.405274057036E+03   -0.23360E-03   -0.53032E-05  3000   0.952E-02    0.121E-02
DAV:  10     0.405274044419E+03   -0.12618E-04   -0.53309E-05  2984   0.131E-01
   1 F= 0.40527404E+03 E0= 0.40527404E+03  d E =-.288283E-11

band    96 # energy    3.57784257 # occ.  2.00000000
ion      s     py     pz     px    dxy    dyz    dz2    dxz  x2-y2  fy3x2   fxyz   fyz2    fz3   fxz2   fzx2    fx3    tot
    1  0.000  0.000  0.023  0.018  0.000  0.000  0.000  0.000  0.000  0.000  0.000  0.000  0.000  0.000  0.000  0.000  0.041
    2  0.000  0.000  0.023  0.018  0.000  0.000  0.000  0.000  0.000  0.000  0.000  0.000  0.000  0.000  0.000  0.000  0.041
    3  0.000  0.000  0.023  0.018  0.000  0.000  0.000  0.000  0.000  0.000  0.000  0.000  0.000  0.000  0.000  0.000  0.041
    4  0.000  0.000  0.023  0.018  0.000  0.000  0.000  0.000  0.000  0.000  0.000  0.000  0.000  0.000  0.000  0.000  0.041
    5  0.000  0.000  0.005  0.000  0.000  0.000  0.000  0.000  0.000  0.000  0.000  0.000  0.000  0.000  0.000  0.000  0.005
    6  0.000  0.000  0.005  0.000  0.000  0.000  0.000  0.000  0.000  0.000  0.000  0.000  0.000  0.000  0.000  0.000  0.005
    7  0.000  0.000  0.005  0.000  0.000  0.000  0.000  0.000  0.000  0.000  0.000  0.000  0.000  0.000  0.000  0.000  0.005
    8  0.000  0.000  0.005  0.000  0.000  0.000  0.000  0.000  0.000  0.000  0.000  0.000  0.000  0.000  0.000  0.000  0.005
    9  0.000  0.000  0.056  0.002  0.000  0.000  0.000  0.000  0.000  0.000  0.000  0.000  0.000  0.000  0.000  0.000  0.059
   10  0.000  0.000  0.056  0.002  0.000  0.000  0.000  0.000  0.000  0.000  0.000  0.000  0.000  0.000  0.000  0.000  0.059
   11  0.000  0.000  0.056  0.002  0.000  0.000  0.000  0.000  0.000  0.000  0.000  0.000  0.000  0.000  0.000  0.000  0.059
   12  0.000  0.000  0.056  0.002  0.000  0.000  0.000  0.000  0.000  0.000  0.000  0.000  0.000  0.000  0.000  0.000  0.059
   13  0.016  0.000  0.001  0.001  0.000  0.000  0.000  0.000  0.000  0.000  0.000  0.000  0.000  0.000  0.000  0.000  0.019
   14  0.016  0.000  0.001  0.001  0.000  0.000  0.000  0.000  0.000  0.000  0.000  0.000  0.000  0.000  0.000  0.000  0.019
   15  0.016  0.000  0.001  0.001  0.000  0.000  0.000  0.000  0.000  0.000  0.000  0.000  0.000  0.000  0.000  0.000  0.019
   16  0.016  0.000  0.001  0.001  0.000  0.000  0.000  0.000  0.000  0.000  0.000  0.000  0.000  0.000  0.000  0.000  0.019
   17  0.022  0.000  0.001  0.002  0.000  0.000  0.000  0.000  0.001  0.000  0.000  0.000  0.000  0.000  0.000  0.000  0.028
   18  0.022  0.000  0.001  0.002  0.000  0.000  0.000  0.000  0.001  0.000  0.000  0.000  0.000  0.000  0.000  0.000  0.028
   19  0.022  0.000  0.001  0.002  0.000  0.000  0.000  0.000  0.001  0.000  0.000  0.000  0.000  0.000  0.000  0.000  0.028
   20  0.022  0.000  0.001  0.002  0.000  0.000  0.000  0.000  0.001  0.000  0.000  0.000  0.000  0.000  0.000  0.000  0.028
tot    0.155  0.000  0.342  0.095  0.000  0.000  0.003  0.002  0.008  0.000  0.000  0.000  0.001  0.001  0.001  0.002  0.610
```

The filled states of r²SCAN, per eV and atom, summed from VASP's projections with a Gaussian of standard deviation 0.15 eV, and the two spectra in barns per eV and atom, are below. Rows with next to no filled states are left out.

| Binding energy (eV) | Se s | Se p | Sb s | Sb p | Sb d | At 1.5 keV | At 6 keV |
| --- | --- | --- | --- | --- | --- | --- | --- |
| -0.2 | 0.000 | 0.009 | 0.002 | 0.001 | 0.000 | 58.2 | 1.86 |
| 0.0 | 0.001 | 0.074 | 0.015 | 0.007 | 0.002 | 173 | 5.52 |
| 0.2 | 0.002 | 0.228 | 0.045 | 0.022 | 0.006 | 350 | 11.1 |
| 0.4 | 0.003 | 0.373 | 0.070 | 0.037 | 0.010 | 511 | 16 |
| 0.6 | 0.004 | 0.419 | 0.067 | 0.039 | 0.012 | 575 | 17.6 |
| 0.8 | 0.003 | 0.356 | 0.038 | 0.029 | 0.011 | 559 | 16.6 |
| 1.0 | 0.004 | 0.351 | 0.027 | 0.032 | 0.012 | 537 | 15.5 |
| 1.2 | 0.005 | 0.360 | 0.027 | 0.040 | 0.013 | 532 | 15.2 |
| 1.4 | 0.005 | 0.366 | 0.020 | 0.043 | 0.013 | 508 | 14.5 |
| 1.6 | 0.005 | 0.292 | 0.013 | 0.043 | 0.010 | 453 | 13.1 |
| 1.8 | 0.006 | 0.220 | 0.009 | 0.057 | 0.007 | 412 | 12.3 |
| 2.0 | 0.009 | 0.232 | 0.010 | 0.087 | 0.006 | 422 | 13.1 |
| 2.2 | 0.010 | 0.270 | 0.013 | 0.115 | 0.007 | 456 | 14.5 |
| 2.4 | 0.010 | 0.263 | 0.012 | 0.120 | 0.007 | 472 | 15.1 |
| 2.6 | 0.010 | 0.248 | 0.010 | 0.119 | 0.007 | 471 | 15.1 |
| 2.8 | 0.011 | 0.257 | 0.010 | 0.125 | 0.007 | 467 | 15.1 |
| 3.0 | 0.010 | 0.249 | 0.009 | 0.125 | 0.006 | 455 | 14.7 |
| 3.2 | 0.007 | 0.228 | 0.008 | 0.120 | 0.005 | 436 | 14.1 |
| 3.4 | 0.008 | 0.224 | 0.008 | 0.121 | 0.005 | 418 | 13.6 |
| 3.6 | 0.009 | 0.216 | 0.008 | 0.114 | 0.005 | 398 | 12.9 |
| 3.8 | 0.008 | 0.198 | 0.007 | 0.103 | 0.004 | 369 | 12 |
| 4.0 | 0.007 | 0.168 | 0.005 | 0.089 | 0.004 | 348 | 11.3 |
| 4.2 | 0.007 | 0.193 | 0.004 | 0.104 | 0.004 | 345 | 11.2 |
| 4.4 | 0.007 | 0.190 | 0.006 | 0.104 | 0.004 | 329 | 10.7 |
| 4.6 | 0.007 | 0.149 | 0.005 | 0.084 | 0.003 | 278 | 9.15 |
| 4.8 | 0.004 | 0.101 | 0.002 | 0.060 | 0.002 | 221 | 7.29 |
| 5.0 | 0.004 | 0.096 | 0.001 | 0.059 | 0.001 | 178 | 5.88 |
| 5.2 | 0.004 | 0.080 | 0.001 | 0.050 | 0.001 | 132 | 4.38 |
| 5.4 | 0.002 | 0.030 | 0.000 | 0.019 | 0.000 | 73 | 2.44 |
| 5.6 | 0.000 | 0.003 | 0.000 | 0.002 | 0.000 | 26.2 | 0.877 |
| 6.8 | 0.001 | 0.000 | 0.002 | 0.000 | 0.000 | 13.1 | 0.807 |
| 7.0 | 0.007 | 0.002 | 0.014 | 0.000 | 0.000 | 37.9 | 2.34 |
| 7.2 | 0.022 | 0.005 | 0.043 | 0.000 | 0.000 | 73.9 | 4.56 |
| 7.4 | 0.035 | 0.009 | 0.072 | 0.001 | 0.000 | 97.7 | 6.04 |
| 7.6 | 0.025 | 0.006 | 0.051 | 0.001 | 0.000 | 99.5 | 6.16 |
| 7.8 | 0.016 | 0.005 | 0.039 | 0.001 | 0.000 | 113 | 6.99 |
| 8.0 | 0.042 | 0.014 | 0.110 | 0.002 | 0.000 | 152 | 9.43 |
| 8.2 | 0.043 | 0.015 | 0.116 | 0.002 | 0.000 | 184 | 11.4 |
| 8.4 | 0.037 | 0.014 | 0.114 | 0.001 | 0.000 | 213 | 13.2 |
| 8.6 | 0.044 | 0.020 | 0.170 | 0.002 | 0.000 | 270 | 16.8 |
| 8.8 | 0.053 | 0.030 | 0.254 | 0.002 | 0.001 | 347 | 21.6 |
| 9.0 | 0.055 | 0.037 | 0.305 | 0.003 | 0.001 | 403 | 25.2 |
| 9.2 | 0.048 | 0.044 | 0.351 | 0.003 | 0.001 | 394 | 24.6 |
| 9.4 | 0.025 | 0.032 | 0.257 | 0.002 | 0.000 | 290 | 18.1 |
| 9.6 | 0.005 | 0.008 | 0.067 | 0.000 | 0.000 | 144 | 9.02 |
| 9.8 | 0.000 | 0.001 | 0.004 | 0.000 | 0.000 | 44.5 | 2.79 |
| 12.2 | 0.007 | 0.000 | 0.000 | 0.000 | 0.000 | 108 | 6.26 |
| 12.4 | 0.141 | 0.001 | 0.002 | 0.003 | 0.001 | 351 | 20.3 |
| 12.6 | 0.598 | 0.003 | 0.010 | 0.014 | 0.006 | 680 | 39.3 |
| 12.8 | 0.737 | 0.004 | 0.020 | 0.019 | 0.007 | 845 | 48.9 |
| 13.0 | 0.528 | 0.004 | 0.027 | 0.015 | 0.004 | 761 | 44.2 |
| 13.2 | 0.363 | 0.004 | 0.031 | 0.011 | 0.002 | 590 | 34.5 |
| 13.4 | 0.291 | 0.004 | 0.035 | 0.010 | 0.001 | 454 | 26.7 |
| 13.6 | 0.226 | 0.003 | 0.035 | 0.008 | 0.001 | 359 | 21.3 |
| 13.8 | 0.164 | 0.003 | 0.032 | 0.005 | 0.000 | 297 | 17.7 |
| 14.0 | 0.174 | 0.003 | 0.040 | 0.005 | 0.000 | 262 | 15.7 |
| 14.2 | 0.142 | 0.002 | 0.036 | 0.004 | 0.000 | 224 | 13.4 |
| 14.4 | 0.106 | 0.002 | 0.031 | 0.002 | 0.000 | 168 | 10.1 |
| 14.6 | 0.060 | 0.001 | 0.018 | 0.001 | 0.000 | 102 | 6.16 |
| 14.8 | 0.013 | 0.000 | 0.004 | 0.000 | 0.000 | 44.5 | 2.69 |
| 15.0 | 0.001 | 0.000 | 0.000 | 0.000 | 0.000 | 12.6 | 0.761 |
| 29.4 | 0.000 | 0.000 | 0.000 | 0.000 | 0.022 | 2890 | 39.8 |
| 29.6 | 0.000 | 0.000 | 0.000 | 0.000 | 0.905 | 10900 | 150 |
| 29.8 | 0.000 | 0.000 | 0.000 | 0.000 | 6.816 | 22500 | 310 |
| 30.0 | 0.001 | 0.000 | 0.000 | 0.000 | 9.479 | 25300 | 348 |
| 30.2 | 0.000 | 0.000 | 0.000 | 0.000 | 2.435 | 15500 | 214 |
| 30.4 | 0.000 | 0.000 | 0.000 | 0.000 | 0.115 | 5210 | 71.8 |
| 30.6 | 0.000 | 0.000 | 0.000 | 0.000 | 0.001 | 954 | 13.1 |

The peaks at 1.5 keV are below. A peak's place in LAK is the energy that has the same share of the electrons above it.

| Phase | Binding energy (eV) | In LAK (eV) | Height (b/eV per atom) | Made of |
| --- | --- | --- | --- | --- |
| Sb2Se3 | 0.6 ± <0.1 | 0.6 | 575 | Se p 75% |
| Sb2Se3 | 2.5 ± 0.1 | 2.6 | 472 | Se p 63%, Sb p 26% |
| Sb2Se3 | 9.1 ± 0.1 | 9.2 | 410 | Sb s 73%, Se s 15%, Se p 10% |
| Sb2Se3 | 12.8 ± 0.1 | 12.9 | 845 | Se s 93% |
| Sb2Se3 | 29.9 ± 0.3 | 30.2 | 25700 | Sb d 100% |

### As, a competing phase

In r²SCAN, on a 13×12×11 mesh, the Fermi level is at 3.7341 eV. The settings and the last cycles are below, and then, as a sample of VASP's projections, those of the highest filled band at the first k-point. The atoms are 2 As, in that order.

```
ENCUT = 500
ISMEAR = 0
SIGMA = 0.1
METAGGA = R2SCAN
LORBIT = 1
RWIGS = 1.19

       N       E                     dE             d eps       ncg     rms          rms(c)
DAV:   5    -0.294432196363E+02    0.20796E-04   -0.70928E-05 53376   0.186E-01    0.485E-03
DAV:   6    -0.294432188987E+02    0.73764E-06   -0.33794E-06 31398   0.293E-02
   1 F= -.29443219E+02 E0= -.29442837E+02  d E =-.764312E-03

band    15 # energy    1.41265199 # occ.  2.00000000
ion      s     py     pz     px    dxy    dyz    dz2    dxz  x2-y2    tot
    1  0.000  0.203  0.000  0.070  0.001  0.002  0.000  0.001  0.004  0.280
    2  0.000  0.203  0.000  0.070  0.001  0.002  0.000  0.001  0.004  0.280
tot    0.000  0.406  0.000  0.139  0.002  0.004  0.000  0.002  0.007  0.561
```

In LAK, on a 13×12×11 mesh, the Fermi level is at 4.2344 eV. The settings and the last cycles are below, and then, as a sample of VASP's projections, those of the highest filled band at the first k-point. The atoms are 2 As, in that order.

```
ENCUT = 500
ISMEAR = 0
SIGMA = 0.1
METAGGA = LAK
LORBIT = 1
RWIGS = 1.19

       N       E                     dE             d eps       ncg     rms          rms(c)
DAV:   6     0.263495380571E+02   -0.77717E-05   -0.18979E-05 49028   0.732E-02    0.355E-03
DAV:   7     0.263495390461E+02    0.98907E-06   -0.53095E-06 38656   0.261E-02
   1 F= 0.26349539E+02 E0= 0.26349851E+02  d E =-.624396E-03

band    15 # energy    1.67926834 # occ.  2.00000000
ion      s     py     pz     px    dxy    dyz    dz2    dxz  x2-y2    tot
    1  0.000  0.202  0.000  0.067  0.001  0.003  0.000  0.001  0.004  0.278
    2  0.000  0.202  0.000  0.067  0.001  0.003  0.000  0.001  0.004  0.278
tot    0.000  0.403  0.000  0.135  0.003  0.005  0.000  0.002  0.008  0.555
```

The filled states of r²SCAN, per eV and atom, summed from VASP's projections with a Gaussian of standard deviation 0.15 eV, and the two spectra in barns per eV and atom, are below. Rows with next to no filled states are left out.

| Binding energy (eV) | As s | As p | As d | At 1.5 keV | At 6 keV |
| --- | --- | --- | --- | --- | --- |
| -0.2 | 0.001 | 0.003 | 0.000 | 13.2 | 0.457 |
| 0.0 | 0.007 | 0.018 | 0.001 | 33.8 | 1.14 |
| 0.2 | 0.013 | 0.045 | 0.003 | 60.9 | 2 |
| 0.4 | 0.016 | 0.065 | 0.003 | 85 | 2.75 |
| 0.6 | 0.019 | 0.076 | 0.004 | 103 | 3.29 |
| 0.8 | 0.020 | 0.083 | 0.004 | 119 | 3.78 |
| 1.0 | 0.022 | 0.101 | 0.004 | 140 | 4.41 |
| 1.2 | 0.026 | 0.129 | 0.006 | 165 | 5.13 |
| 1.4 | 0.028 | 0.143 | 0.006 | 185 | 5.69 |
| 1.6 | 0.027 | 0.151 | 0.006 | 202 | 6.14 |
| 1.8 | 0.028 | 0.171 | 0.007 | 223 | 6.66 |
| 2.0 | 0.027 | 0.198 | 0.008 | 250 | 7.34 |
| 2.2 | 0.028 | 0.234 | 0.009 | 278 | 8.03 |
| 2.4 | 0.027 | 0.244 | 0.009 | 303 | 8.65 |
| 2.6 | 0.028 | 0.272 | 0.010 | 331 | 9.36 |
| 2.8 | 0.030 | 0.310 | 0.012 | 357 | 10 |
| 3.0 | 0.030 | 0.318 | 0.012 | 367 | 10.3 |
| 3.2 | 0.026 | 0.306 | 0.011 | 358 | 9.94 |
| 3.4 | 0.022 | 0.283 | 0.010 | 345 | 9.49 |
| 3.6 | 0.021 | 0.293 | 0.010 | 339 | 9.28 |
| 3.8 | 0.020 | 0.290 | 0.010 | 336 | 9.17 |
| 4.0 | 0.020 | 0.284 | 0.009 | 331 | 9.01 |
| 4.2 | 0.019 | 0.284 | 0.009 | 320 | 8.68 |
| 4.4 | 0.015 | 0.264 | 0.008 | 300 | 8.09 |
| 4.6 | 0.014 | 0.238 | 0.007 | 272 | 7.33 |
| 4.8 | 0.013 | 0.206 | 0.006 | 243 | 6.57 |
| 5.0 | 0.012 | 0.187 | 0.006 | 219 | 5.93 |
| 5.2 | 0.011 | 0.172 | 0.005 | 200 | 5.4 |
| 5.4 | 0.010 | 0.155 | 0.004 | 184 | 4.98 |
| 5.6 | 0.010 | 0.149 | 0.004 | 174 | 4.7 |
| 5.8 | 0.009 | 0.141 | 0.003 | 170 | 4.61 |
| 6.0 | 0.010 | 0.149 | 0.003 | 173 | 4.74 |
| 6.2 | 0.014 | 0.158 | 0.003 | 169 | 4.78 |
| 6.4 | 0.020 | 0.128 | 0.002 | 140 | 4.17 |
| 6.6 | 0.017 | 0.054 | 0.001 | 89.6 | 2.9 |
| 6.8 | 0.012 | 0.008 | 0.000 | 47.9 | 1.87 |
| 7.0 | 0.020 | 0.002 | 0.000 | 33.5 | 1.68 |
| 7.2 | 0.030 | 0.003 | 0.000 | 34.1 | 1.86 |
| 7.4 | 0.024 | 0.003 | 0.000 | 35.8 | 1.98 |
| 7.6 | 0.025 | 0.003 | 0.000 | 41.4 | 2.28 |
| 7.8 | 0.041 | 0.005 | 0.000 | 52.8 | 2.91 |
| 8.0 | 0.051 | 0.006 | 0.000 | 62.3 | 3.43 |
| 8.2 | 0.047 | 0.006 | 0.000 | 66.4 | 3.65 |
| 8.4 | 0.045 | 0.006 | 0.000 | 74 | 4.07 |
| 8.6 | 0.068 | 0.008 | 0.001 | 91 | 5 |
| 8.8 | 0.087 | 0.011 | 0.001 | 107 | 5.91 |
| 9.0 | 0.083 | 0.010 | 0.001 | 117 | 6.45 |
| 9.2 | 0.087 | 0.010 | 0.001 | 132 | 7.25 |
| 9.4 | 0.117 | 0.014 | 0.002 | 159 | 8.74 |
| 9.6 | 0.145 | 0.017 | 0.002 | 190 | 10.5 |
| 9.8 | 0.153 | 0.018 | 0.002 | 224 | 12.4 |
| 10.0 | 0.194 | 0.022 | 0.003 | 272 | 15.1 |
| 10.2 | 0.261 | 0.029 | 0.004 | 318 | 17.6 |
| 10.4 | 0.261 | 0.029 | 0.004 | 325 | 18 |
| 10.6 | 0.212 | 0.024 | 0.003 | 297 | 16.4 |
| 10.8 | 0.188 | 0.022 | 0.003 | 264 | 14.6 |
| 11.0 | 0.179 | 0.021 | 0.002 | 242 | 13.3 |
| 11.2 | 0.165 | 0.019 | 0.002 | 219 | 12.1 |
| 11.4 | 0.146 | 0.017 | 0.002 | 185 | 10.2 |
| 11.6 | 0.103 | 0.012 | 0.001 | 134 | 7.41 |
| 11.8 | 0.044 | 0.005 | 0.001 | 85.6 | 4.74 |
| 12.0 | 0.032 | 0.003 | 0.000 | 68.9 | 3.84 |
| 12.2 | 0.061 | 0.005 | 0.001 | 93.8 | 5.26 |
| 12.4 | 0.104 | 0.008 | 0.001 | 151 | 8.46 |
| 12.6 | 0.168 | 0.013 | 0.002 | 227 | 12.8 |
| 12.8 | 0.257 | 0.019 | 0.003 | 296 | 16.7 |
| 13.0 | 0.267 | 0.020 | 0.003 | 319 | 18 |
| 13.2 | 0.225 | 0.017 | 0.002 | 300 | 16.9 |
| 13.4 | 0.201 | 0.015 | 0.002 | 270 | 15.2 |
| 13.6 | 0.189 | 0.014 | 0.001 | 248 | 14 |
| 13.8 | 0.172 | 0.012 | 0.001 | 233 | 13.1 |
| 14.0 | 0.172 | 0.011 | 0.001 | 223 | 12.6 |
| 14.2 | 0.169 | 0.011 | 0.001 | 213 | 12 |
| 14.4 | 0.152 | 0.009 | 0.001 | 196 | 11.1 |
| 14.6 | 0.136 | 0.007 | 0.000 | 173 | 9.85 |
| 14.8 | 0.115 | 0.005 | 0.000 | 149 | 8.46 |
| 15.0 | 0.096 | 0.004 | 0.000 | 125 | 7.11 |
| 15.2 | 0.082 | 0.003 | 0.000 | 102 | 5.84 |
| 15.4 | 0.063 | 0.002 | 0.000 | 78.2 | 4.49 |
| 15.6 | 0.042 | 0.001 | 0.000 | 51.9 | 2.98 |
| 15.8 | 0.016 | 0.000 | 0.000 | 26.8 | 1.55 |
| 16.0 | 0.002 | 0.000 | 0.000 | 9.72 | 0.561 |

The peaks at 1.5 keV are below. A peak's place in LAK is the energy that has the same share of the electrons above it.

| Phase | Binding energy (eV) | In LAK (eV) | Height (b/eV per atom) | Made of |
| --- | --- | --- | --- | --- |
| As | 3.0 ± 0.2 | 3.2 | 367 | As p 90% |
| As | 10.3 ± 0.1 | 10.4 | 327 | As s 91% |
| As | 13.0 ± 0.2 | 13.2 | 319 | As s 94% |

### As2Se3, a competing phase

In r²SCAN, on a 6×3×3 mesh, the highest filled level is at 1.8557 eV. The settings and the last cycles are below, and then, as a sample of VASP's projections, those of the highest filled band at the first k-point. The atoms are 8 As, 12 Se, in that order.

```
ENCUT = 500
ISMEAR = 0
SIGMA = 0.03
METAGGA = R2SCAN
LORBIT = 1
RWIGS = 1.19 1.2

       N       E                     dE             d eps       ncg     rms          rms(c)
DAV:   6    -0.292406071357E+03    0.13764E-04   -0.25054E-04  6288   0.111E-01    0.215E-02
DAV:   7    -0.292406052520E+03    0.18836E-04   -0.28457E-05  3112   0.367E-02
   1 F= -.29240605E+03 E0= -.29240605E+03  d E =-.115547E-21

band    96 # energy    1.63151663 # occ.  2.00000000
ion      s     py     pz     px    dxy    dyz    dz2    dxz  x2-y2    tot
    1  0.000  0.005  0.000  0.000  0.000  0.000  0.000  0.000  0.000  0.006
    2  0.000  0.005  0.000  0.000  0.000  0.000  0.000  0.000  0.000  0.006
    3  0.000  0.005  0.000  0.000  0.000  0.000  0.000  0.000  0.000  0.006
    4  0.000  0.005  0.000  0.000  0.000  0.000  0.000  0.000  0.000  0.006
    5  0.004  0.014  0.007  0.002  0.000  0.000  0.000  0.000  0.000  0.028
    6  0.004  0.014  0.007  0.002  0.000  0.000  0.000  0.000  0.000  0.028
    7  0.004  0.014  0.007  0.002  0.000  0.000  0.000  0.000  0.000  0.028
    8  0.004  0.014  0.007  0.002  0.000  0.000  0.000  0.000  0.000  0.028
    9  0.002  0.023  0.000  0.000  0.000  0.000  0.000  0.000  0.000  0.026
   10  0.002  0.023  0.000  0.000  0.000  0.000  0.000  0.000  0.000  0.026
   11  0.002  0.023  0.000  0.000  0.000  0.000  0.000  0.000  0.000  0.026
   12  0.002  0.023  0.000  0.000  0.000  0.000  0.000  0.000  0.000  0.026
   13  0.000  0.006  0.000  0.000  0.000  0.000  0.000  0.000  0.000  0.007
   14  0.000  0.006  0.000  0.000  0.000  0.000  0.000  0.000  0.000  0.007
   15  0.000  0.006  0.000  0.000  0.000  0.000  0.000  0.000  0.000  0.007
   16  0.000  0.006  0.000  0.000  0.000  0.000  0.000  0.000  0.000  0.007
   17  0.000  0.064  0.001  0.012  0.000  0.000  0.000  0.000  0.000  0.077
   18  0.000  0.064  0.001  0.012  0.000  0.000  0.000  0.000  0.000  0.077
   19  0.000  0.064  0.001  0.012  0.000  0.000  0.000  0.000  0.000  0.077
   20  0.000  0.064  0.001  0.012  0.000  0.000  0.000  0.000  0.000  0.077
tot    0.026  0.449  0.031  0.060  0.002  0.002  0.002  0.002  0.001  0.575
```

In LAK, on a 6×3×3 mesh, the highest filled level is at 2.0412 eV. The settings and the last cycles are below, and then, as a sample of VASP's projections, those of the highest filled band at the first k-point. The atoms are 8 As, 12 Se, in that order.

```
ENCUT = 500
ISMEAR = 0
SIGMA = 0.03
METAGGA = LAK
LORBIT = 1
RWIGS = 1.19 1.2

       N       E                     dE             d eps       ncg     rms          rms(c)
DAV:   7     0.282177888761E+03    0.76887E-04   -0.12779E-04  4176   0.471E-02    0.795E-03
DAV:   8     0.282177898151E+03    0.93904E-05   -0.21203E-05  3128   0.242E-02
   1 F= 0.28217790E+03 E0= 0.28217790E+03  d E =-.228970E-25

band    96 # energy    1.81773173 # occ.  2.00000000
ion      s     py     pz     px    dxy    dyz    dz2    dxz  x2-y2    tot
    1  0.000  0.005  0.000  0.000  0.000  0.000  0.000  0.000  0.000  0.006
    2  0.000  0.005  0.000  0.000  0.000  0.000  0.000  0.000  0.000  0.006
    3  0.000  0.005  0.000  0.000  0.000  0.000  0.000  0.000  0.000  0.006
    4  0.000  0.005  0.000  0.000  0.000  0.000  0.000  0.000  0.000  0.006
    5  0.005  0.015  0.006  0.003  0.000  0.000  0.000  0.000  0.000  0.029
    6  0.005  0.015  0.006  0.003  0.000  0.000  0.000  0.000  0.000  0.029
    7  0.005  0.015  0.006  0.003  0.000  0.000  0.000  0.000  0.000  0.029
    8  0.005  0.015  0.006  0.003  0.000  0.000  0.000  0.000  0.000  0.029
    9  0.002  0.024  0.000  0.000  0.000  0.000  0.000  0.000  0.000  0.027
   10  0.002  0.024  0.000  0.000  0.000  0.000  0.000  0.000  0.000  0.027
   11  0.002  0.024  0.000  0.000  0.000  0.000  0.000  0.000  0.000  0.027
   12  0.002  0.024  0.000  0.000  0.000  0.000  0.000  0.000  0.000  0.027
   13  0.000  0.006  0.000  0.000  0.000  0.000  0.000  0.000  0.000  0.007
   14  0.000  0.006  0.000  0.000  0.000  0.000  0.000  0.000  0.000  0.007
   15  0.000  0.006  0.000  0.000  0.000  0.000  0.000  0.000  0.000  0.007
   16  0.000  0.006  0.000  0.000  0.000  0.000  0.000  0.000  0.000  0.007
   17  0.000  0.062  0.001  0.011  0.000  0.000  0.000  0.000  0.000  0.074
   18  0.000  0.062  0.001  0.011  0.000  0.000  0.000  0.000  0.000  0.074
   19  0.000  0.062  0.001  0.011  0.000  0.000  0.000  0.000  0.000  0.074
   20  0.000  0.062  0.001  0.011  0.000  0.000  0.000  0.000  0.000  0.074
tot    0.029  0.450  0.030  0.058  0.002  0.002  0.002  0.002  0.001  0.575
```

The filled states of r²SCAN, per eV and atom, summed from VASP's projections with a Gaussian of standard deviation 0.15 eV, and the two spectra in barns per eV and atom, are below. Rows with next to no filled states are left out.

| Binding energy (eV) | As s | As p | As d | Se s | Se p | Se d | At 1.5 keV | At 6 keV |
| --- | --- | --- | --- | --- | --- | --- | --- | --- |
| -0.2 | 0.000 | 0.001 | 0.000 | 0.000 | 0.005 | 0.000 | 37.7 | 1.05 |
| 0.0 | 0.003 | 0.006 | 0.001 | 0.001 | 0.047 | 0.000 | 127 | 3.53 |
| 0.2 | 0.011 | 0.027 | 0.003 | 0.002 | 0.194 | 0.001 | 293 | 8.08 |
| 0.4 | 0.019 | 0.053 | 0.006 | 0.004 | 0.386 | 0.002 | 482 | 13.3 |
| 0.6 | 0.021 | 0.061 | 0.008 | 0.005 | 0.493 | 0.003 | 612 | 16.8 |
| 0.8 | 0.022 | 0.064 | 0.010 | 0.006 | 0.523 | 0.004 | 638 | 17.5 |
| 1.0 | 0.021 | 0.057 | 0.008 | 0.006 | 0.420 | 0.003 | 575 | 15.9 |
| 1.2 | 0.018 | 0.054 | 0.006 | 0.006 | 0.326 | 0.003 | 481 | 13.4 |
| 1.4 | 0.017 | 0.057 | 0.005 | 0.006 | 0.252 | 0.002 | 410 | 11.5 |
| 1.6 | 0.018 | 0.076 | 0.004 | 0.006 | 0.210 | 0.002 | 384 | 10.9 |
| 1.8 | 0.020 | 0.101 | 0.004 | 0.008 | 0.229 | 0.003 | 387 | 11 |
| 2.0 | 0.018 | 0.102 | 0.004 | 0.008 | 0.213 | 0.003 | 386 | 11 |
| 2.2 | 0.017 | 0.100 | 0.004 | 0.008 | 0.201 | 0.003 | 375 | 10.6 |
| 2.4 | 0.015 | 0.100 | 0.004 | 0.008 | 0.200 | 0.003 | 362 | 10.2 |
| 2.6 | 0.013 | 0.097 | 0.004 | 0.008 | 0.189 | 0.003 | 343 | 9.64 |
| 2.8 | 0.010 | 0.086 | 0.004 | 0.008 | 0.166 | 0.003 | 323 | 9.04 |
| 3.0 | 0.007 | 0.088 | 0.004 | 0.009 | 0.174 | 0.003 | 314 | 8.71 |
| 3.2 | 0.005 | 0.087 | 0.004 | 0.009 | 0.165 | 0.003 | 317 | 8.75 |
| 3.4 | 0.005 | 0.097 | 0.004 | 0.011 | 0.173 | 0.004 | 335 | 9.27 |
| 3.6 | 0.006 | 0.111 | 0.004 | 0.014 | 0.197 | 0.004 | 365 | 10.1 |
| 3.8 | 0.005 | 0.115 | 0.004 | 0.016 | 0.202 | 0.004 | 396 | 11.1 |
| 4.0 | 0.007 | 0.135 | 0.005 | 0.019 | 0.232 | 0.005 | 419 | 11.7 |
| 4.2 | 0.008 | 0.131 | 0.004 | 0.017 | 0.222 | 0.005 | 416 | 11.6 |
| 4.4 | 0.007 | 0.122 | 0.004 | 0.013 | 0.205 | 0.004 | 386 | 10.7 |
| 4.6 | 0.005 | 0.103 | 0.003 | 0.009 | 0.173 | 0.003 | 350 | 9.61 |
| 4.8 | 0.005 | 0.101 | 0.003 | 0.007 | 0.165 | 0.003 | 328 | 8.93 |
| 5.0 | 0.004 | 0.115 | 0.003 | 0.008 | 0.183 | 0.003 | 299 | 8.1 |
| 5.2 | 0.003 | 0.083 | 0.002 | 0.006 | 0.130 | 0.002 | 220 | 5.94 |
| 5.4 | 0.001 | 0.022 | 0.000 | 0.002 | 0.035 | 0.001 | 111 | 3.01 |
| 5.6 | 0.000 | 0.002 | 0.000 | 0.000 | 0.004 | 0.000 | 35.9 | 0.972 |
| 8.0 | 0.002 | 0.000 | 0.000 | 0.002 | 0.000 | 0.000 | 27.6 | 1.56 |
| 8.2 | 0.022 | 0.000 | 0.000 | 0.018 | 0.003 | 0.000 | 84.4 | 4.75 |
| 8.4 | 0.072 | 0.002 | 0.000 | 0.057 | 0.010 | 0.000 | 170 | 9.57 |
| 8.6 | 0.119 | 0.003 | 0.000 | 0.091 | 0.017 | 0.001 | 240 | 13.5 |
| 8.8 | 0.113 | 0.003 | 0.000 | 0.083 | 0.017 | 0.001 | 260 | 14.6 |
| 9.0 | 0.098 | 0.003 | 0.000 | 0.070 | 0.015 | 0.001 | 251 | 14 |
| 9.2 | 0.109 | 0.004 | 0.000 | 0.075 | 0.017 | 0.001 | 236 | 13.1 |
| 9.4 | 0.088 | 0.003 | 0.000 | 0.059 | 0.013 | 0.001 | 216 | 12.1 |
| 9.6 | 0.075 | 0.003 | 0.000 | 0.049 | 0.011 | 0.001 | 219 | 12.2 |
| 9.8 | 0.114 | 0.004 | 0.001 | 0.067 | 0.017 | 0.002 | 266 | 14.8 |
| 10.0 | 0.176 | 0.006 | 0.001 | 0.094 | 0.026 | 0.003 | 311 | 17.3 |
| 10.2 | 0.156 | 0.005 | 0.001 | 0.079 | 0.023 | 0.003 | 294 | 16.3 |
| 10.4 | 0.099 | 0.003 | 0.000 | 0.041 | 0.014 | 0.002 | 236 | 13 |
| 10.6 | 0.103 | 0.003 | 0.000 | 0.032 | 0.015 | 0.002 | 191 | 10.5 |
| 10.8 | 0.098 | 0.002 | 0.000 | 0.025 | 0.014 | 0.002 | 154 | 8.47 |
| 11.0 | 0.062 | 0.001 | 0.000 | 0.010 | 0.009 | 0.001 | 107 | 5.89 |
| 11.2 | 0.036 | 0.001 | 0.000 | 0.002 | 0.005 | 0.001 | 60.5 | 3.3 |
| 11.4 | 0.011 | 0.000 | 0.000 | 0.000 | 0.002 | 0.000 | 26.3 | 1.43 |
| 11.6 | 0.001 | 0.000 | 0.000 | 0.000 | 0.000 | 0.000 | 8 | 0.435 |
| 12.4 | 0.000 | 0.000 | 0.000 | 0.006 | 0.000 | 0.000 | 90.7 | 5.25 |
| 12.6 | 0.001 | 0.005 | 0.001 | 0.118 | 0.001 | 0.000 | 292 | 16.9 |
| 12.8 | 0.005 | 0.023 | 0.005 | 0.516 | 0.005 | 0.000 | 548 | 31.7 |
| 13.0 | 0.011 | 0.026 | 0.005 | 0.590 | 0.005 | 0.000 | 623 | 36.1 |
| 13.2 | 0.019 | 0.012 | 0.002 | 0.276 | 0.004 | 0.000 | 481 | 27.8 |
| 13.4 | 0.027 | 0.007 | 0.001 | 0.159 | 0.004 | 0.000 | 334 | 19.3 |
| 13.6 | 0.036 | 0.006 | 0.001 | 0.139 | 0.004 | 0.000 | 298 | 17.1 |
| 13.8 | 0.065 | 0.009 | 0.001 | 0.209 | 0.008 | 0.001 | 322 | 18.5 |
| 14.0 | 0.065 | 0.008 | 0.001 | 0.195 | 0.007 | 0.001 | 313 | 18 |
| 14.2 | 0.044 | 0.004 | 0.000 | 0.113 | 0.005 | 0.000 | 270 | 15.5 |
| 14.4 | 0.053 | 0.004 | 0.000 | 0.122 | 0.005 | 0.000 | 259 | 14.9 |
| 14.6 | 0.066 | 0.005 | 0.000 | 0.147 | 0.006 | 0.000 | 286 | 16.5 |
| 14.8 | 0.078 | 0.006 | 0.000 | 0.168 | 0.007 | 0.000 | 310 | 17.9 |
| 15.0 | 0.079 | 0.005 | 0.000 | 0.165 | 0.007 | 0.000 | 296 | 17.1 |
| 15.2 | 0.062 | 0.004 | 0.000 | 0.124 | 0.005 | 0.000 | 232 | 13.4 |
| 15.4 | 0.033 | 0.002 | 0.000 | 0.065 | 0.002 | 0.000 | 141 | 8.13 |
| 15.6 | 0.008 | 0.000 | 0.000 | 0.015 | 0.001 | 0.000 | 61 | 3.53 |
| 15.8 | 0.001 | 0.000 | 0.000 | 0.001 | 0.000 | 0.000 | 17.5 | 1.01 |

The peaks at 1.5 keV are below. A peak's place in LAK is the energy that has the same share of the electrons above it.

| Phase | Binding energy (eV) | In LAK (eV) | Height (b/eV per atom) | Made of |
| --- | --- | --- | --- | --- |
| As2Se3 | 0.7 ± <0.1 | 0.7 | 638 | Se p 85%, As p 10% |
| As2Se3 | 4.1 ± 0.1 | 4.0 | 422 | Se p 60%, As p 33% |
| As2Se3 | 8.8 ± 0.2 | 8.6 | 260 | As s 51%, Se s 41% |
| As2Se3 | 10.1 ± 0.1 | 10.0 | 312 | As s 58%, Se s 32% |
| As2Se3 | 13.0 ± <0.1 | 13.0 | 623 | Se s 93% |
| As2Se3 | 14.8 ± <0.1 | 14.8 | 310 | Se s 67%, As s 29% |

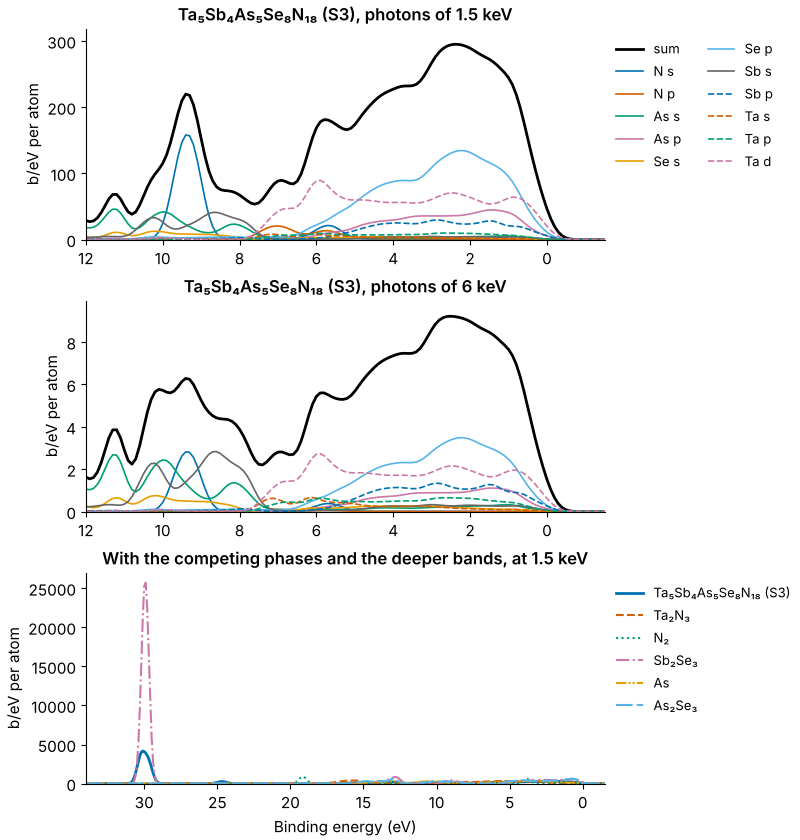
The valence photoemission of Ta5Sb4As5Se8N18 (S3) in r²SCAN without spin–orbit coupling, by orbital at two photon energies, and beside its competing phases. Each crystal's energies are counted from its own valence top, or Fermi level if it has no gap, and lines are drawn 0.6 eV wide. The first two panels are scaled to the upper band, so a deeper peak may run off them.


Each is the whole time from the start to the converged result. Like runs can differ several times over from one machine to another.

```
```

## Adsorption of small molecules on Ta₅Sb₄As₅Se₈N₁₈, polymorph S3

### Set-up

The slabs are cut from polymorph S3, as DFT relaxed it. Its indices are those of the surface energies.

The adsorption energy is E = E_both − E_slab − E_molecule, which is negative where the molecule binds. It bears on how the crystal takes to air, and on its use as a sensor or a catalyst.

The face is (001), on its best cut. It is the upper side of the (001) slab, whose other side differs and isn't searched. It is in a slab of 80 atoms whose surface cell is 7.15 by 11.63 Å at 81.2°, with one molecule in it. The sites are searched in PET-MAD, an open machine-learned potential trained on r²SCAN, with the D3 dispersion correction added. In each try the molecule is turned at random, lowered at a random place until it touches, and relaxed together with 14 of the slab's atoms. Those over 4 Å under the top are held. Water is also started split, as OH and H. A molecule counts as split if its own bonds have changed. After each try the molecule is taken away and the face relaxed again. If that lies over 0.05 eV under the clean face, the molecule has also set off a change of the face, and E_slab is the changed face's energy. A try doesn't count if it gains over 6 eV, if it only swaps an H with the slab, or if the molecule or a piece of it ends over 4.5 Å from the slab.

### The search

PET-MAD returned −613.1395 eV for the clean slab, and the following for the molecules alone.

| Molecule | Energy (eV) | Bonds (Å) |
| --- | --- | --- |
| H₂O | −15.3019 | O–H 0.96, O–H 0.96 |
| CO₂ | −24.7570 | C–O 1.16, C–O 1.16 |
| CO | −16.0395 | O–C 1.13 |
| NH₃ | −20.7768 | N–H 1.01, N–H 1.01, N–H 1.01 |

#### H₂O

The contacts are the shortest distance from each of the molecule's elements to the slab, and name the molecule's atom first. The height is its mean above the face's outermost atom.

| Started | Ended | Energy (eV) | E_slab (eV) | Adsorption energy (eV) | Its bonds (Å) | Closest contacts (Å) | Height (Å) | Face's largest move (Å) | Counts |
| --- | --- | --- | --- | --- | --- | --- | --- | --- | --- |
| whole | whole | −628.6274 | −613.1395 | −0.186 | O–H 0.96, O–H 0.96 | H–N 2.76, O–N 3.11 | 1.33 | 0.57 | yes |
| whole | whole | −628.6272 | −613.1395 | −0.186 | O–H 0.96, O–H 0.96 | H–N 2.76, O–N 3.13 | 1.12 | 0.62 | yes, though still falling |
| whole | whole | −628.6215 | −613.1395 | −0.180 | O–H 0.96, O–H 0.96 | H–N 2.59, O–N 3.26 | 1.47 | 0.83 | yes |
| whole | whole | −628.6183 | −613.1395 | −0.177 | O–H 0.96, O–H 0.96 | H–N 2.49, O–N 3.24 | 1.16 | 1.25 | yes |
| split | whole | −628.6123 | −613.1395 | −0.171 | O–H 0.96, O–H 0.96 | H–N 2.41, O–N 3.18 | 1.18 | 1.23 | yes |
| split | whole | −628.6116 | −613.1395 | −0.170 | O–H 0.96, O–H 0.96 | H–N 2.29, O–N 3.13 | −3.44 | 3.43 | yes |
| split | whole | −628.6092 | −613.1395 | −0.168 | O–H 0.96, O–H 0.96 | H–N 2.83, O–N 3.26 | 1.50 | 1.13 | yes |
| whole | whole | −628.6038 | −613.1395 | −0.162 | O–H 0.96, O–H 0.96 | H–N 2.61, O–N 3.12 | 1.33 | 0.98 | yes |
| split | whole | −628.5963 | −613.1395 | −0.155 | O–H 0.96, O–H 0.96 | H–N 3.02, O–N 3.32 | 1.57 | 1.34 | yes |
| whole | whole | −628.5929 | −613.1395 | −0.152 | O–H 0.96, O–H 0.96 | H–N 2.66, O–N 3.17 | 1.48 | 0.54 | yes |
| whole | whole | −628.5878 | −613.1395 | −0.146 | O–H 0.96, O–H 0.96 | H–N 2.69, O–N 3.18 | 1.27 | 0.62 | yes |
| whole | whole | −628.5851 | −613.1395 | −0.144 | O–H 0.96, O–H 0.96 | H–N 2.83, O–N 3.15 | 1.25 | 0.96 | yes |
| split | whole | −628.5843 | −613.1395 | −0.143 | O–H 0.96, O–H 0.96 | H–N 2.95, O–N 3.17 | 1.55 | 0.85 | yes |
| whole | whole | −628.5842 | −613.1395 | −0.143 | O–H 0.96, O–H 0.96 | H–N 2.84, O–N 3.16 | 1.33 | 0.84 | yes |
| whole | whole | −628.5834 | −613.1395 | −0.142 | O–H 0.96, O–H 0.96 | H–N 2.36, O–N 3.07 | 0.73 | 0.75 | yes |
| split | whole | −628.5732 | −613.1395 | −0.132 | O–H 0.96, O–H 0.96 | H–N 2.59, O–N 3.09 | 0.39 | 0.65 | yes |
| whole | whole | −628.5726 | −613.1395 | −0.131 | O–H 0.96, O–H 0.96 | H–N 2.59, O–N 3.11 | 1.47 | 0.90 | yes |
| whole | whole | −628.5687 | −613.1395 | −0.127 | O–H 0.96, O–H 0.96 | H–N 2.74, O–N 3.23 | 1.06 | 0.53 | yes |
| split | whole | −628.5643 | −613.1395 | −0.123 | O–H 0.96, O–H 0.96 | H–N 2.99, O–N 3.22 | 1.43 | 0.98 | yes |
| whole | whole | −628.5439 | −613.1395 | −0.103 | O–H 0.96, O–H 0.96 | H–N 2.73, O–N 3.11 | 2.04 | 0.69 | yes |
| whole | whole | −628.5158 | −613.1395 | −0.074 | O–H 0.96, O–H 0.96 | H–N 3.16, O–N 3.51 | 2.32 | 0.57 | yes |
| split | split | −625.9086 | −613.1395 | 2.533 | O–H 0.97 | H–N 1.04, O–N 1.40 | −2.34 | 0.98 | yes |
| split | split | −625.8280 | −613.1395 | 2.613 | O–H 0.98 | H–N 1.02, O–N 1.36 | −3.05 | 1.14 | yes |
| split | split | −625.8079 | −613.1395 | 2.633 | O–H 0.97 | H–N 1.02, O–N 1.39 | −1.29 | 1.61 | yes, though still falling |
| split | split | −625.7571 | −613.1395 | 2.684 | O–H 0.97 | H–N 1.04, O–N 1.41 | −1.30 | 1.51 | yes |
| split | split | −625.7381 | −613.1395 | 2.703 | O–H 0.97 | H–N 1.02, O–N 1.39 | −0.89 | 0.59 | yes |
| split | split | −625.7359 | −613.1395 | 2.705 | O–H 0.97 | H–N 1.04, O–N 1.41 | −1.04 | 0.87 | yes |
| split | split | −624.7645 | −613.1395 | 3.677 | O–H 0.97 | H–N 1.03, O–N 1.63 | 0.02 | 0.86 | yes, though still falling |

#### CO₂

| Started | Ended | Energy (eV) | E_slab (eV) | Adsorption energy (eV) | Its bonds (Å) | Closest contacts (Å) | Height (Å) | Face's largest move (Å) | Counts |
| --- | --- | --- | --- | --- | --- | --- | --- | --- | --- |
| whole | whole | −638.2445 | −613.1395 | −0.348 | C–O 1.16, C–O 1.16 | O–N 3.15, C–N 3.36 | 1.78 | 1.17 | yes |
| whole | whole | −638.2339 | −613.1395 | −0.337 | C–O 1.16, C–O 1.16 | C–N 3.18, O–N 3.25 | 1.73 | 1.12 | yes |
| whole | whole | −638.2247 | −613.1395 | −0.328 | C–O 1.16, C–O 1.16 | C–N 3.05, O–N 3.21 | 1.94 | 1.14 | yes |
| whole | whole | −638.2210 | −613.1395 | −0.325 | C–O 1.16, C–O 1.16 | C–N 3.21, O–N 3.25 | 1.38 | 1.04 | yes |
| whole | whole | −638.2183 | −613.1395 | −0.322 | C–O 1.16, C–O 1.16 | C–N 3.09, O–N 3.15 | 2.08 | 0.93 | yes, though still falling |
| whole | whole | −638.2117 | −613.1395 | −0.315 | C–O 1.16, C–O 1.16 | C–N 3.07, O–N 3.11 | 1.86 | 0.83 | yes |
| whole | whole | −638.2045 | −613.1395 | −0.308 | C–O 1.16, C–O 1.16 | C–N 3.09, O–N 3.28 | 1.35 | 0.87 | yes |
| whole | whole | −638.2001 | −613.1395 | −0.304 | C–O 1.16, C–O 1.16 | O–N 3.23, C–N 3.26 | 1.98 | 0.69 | yes |
| whole | whole | −638.1977 | −613.1395 | −0.301 | C–O 1.16, C–O 1.16 | C–N 3.17, O–N 3.19 | 1.13 | 0.45 | yes |
| whole | whole | −638.1803 | −613.1395 | −0.284 | C–O 1.16, C–O 1.16 | C–N 3.10, O–N 3.21 | 1.21 | 0.54 | yes |
| whole | whole | −638.1736 | −613.1395 | −0.277 | C–O 1.16, C–O 1.16 | O–N 3.12, C–N 3.20 | 0.21 | 1.07 | yes |
| whole | whole | −638.1720 | −613.1395 | −0.276 | C–O 1.16, C–O 1.16 | C–N 3.15, O–N 3.21 | 2.32 | 0.43 | yes |
| whole | whole | −638.1717 | −613.1395 | −0.275 | C–O 1.16, C–O 1.16 | O–N 3.13, C–N 3.21 | 1.86 | 0.85 | yes |
| whole | whole | −638.1633 | −613.1395 | −0.267 | C–O 1.16, C–O 1.16 | O–N 3.15, C–N 3.31 | 1.69 | 0.57 | yes |

#### CO

| Started | Ended | Energy (eV) | E_slab (eV) | Adsorption energy (eV) | Its bonds (Å) | Closest contacts (Å) | Height (Å) | Face's largest move (Å) | Counts |
| --- | --- | --- | --- | --- | --- | --- | --- | --- | --- |
| whole | whole | −629.3884 | −613.1395 | −0.209 | O–C 1.13 | O–N 3.52, C–N 3.56 | 1.76 | 1.15 | yes |
| whole | whole | −629.3745 | −613.1395 | −0.196 | O–C 1.13 | C–N 3.51, O–N 3.59 | 1.88 | 1.03 | yes |
| whole | whole | −629.3736 | −613.1395 | −0.195 | O–C 1.13 | C–N 3.39, O–N 3.56 | 1.98 | 1.23 | yes |
| whole | whole | −629.3639 | −613.1395 | −0.185 | O–C 1.13 | C–N 3.42, O–N 3.54 | 1.78 | 1.00 | yes |
| whole | whole | −629.3580 | −613.1395 | −0.179 | O–C 1.13 | C–N 3.38, O–N 3.52 | 1.65 | 1.02 | yes |
| whole | whole | −629.3541 | −613.1395 | −0.175 | O–C 1.13 | C–N 3.53, O–N 3.55 | 1.65 | 0.96 | yes |
| whole | whole | −629.3283 | −613.1395 | −0.149 | O–C 1.13 | C–N 3.42, O–N 3.45 | 2.34 | 0.56 | yes |
| whole | whole | −629.3240 | −613.1395 | −0.145 | O–C 1.13 | C–N 3.64, O–N 3.74 | 1.92 | 0.53 | yes |
| whole | whole | −629.3211 | −613.1395 | −0.142 | O–C 1.13 | O–N 3.46, C–N 3.46 | 1.64 | 0.37 | yes |
| whole | whole | −629.3204 | −613.1395 | −0.141 | O–C 1.13 | C–N 3.49, O–N 3.55 | 1.67 | 0.45 | yes |
| whole | whole | −629.3125 | −613.1395 | −0.134 | O–C 1.13 | C–N 3.40, O–N 3.40 | 2.25 | 0.49 | yes |
| whole | whole | −629.2989 | −613.1395 | −0.120 | O–C 1.13 | C–N 3.48, O–N 3.73 | 1.83 | 0.46 | yes |
| whole | whole | −629.2982 | −613.1395 | −0.119 | O–C 1.13 | O–N 3.31, C–N 3.55 | 1.78 | 0.46 | yes |
| whole | whole | −629.2952 | −613.1395 | −0.116 | O–C 1.13 | O–N 3.38, C–N 3.59 | 2.48 | 0.52 | yes |

#### NH₃

| Started | Ended | Energy (eV) | E_slab (eV) | Adsorption energy (eV) | Its bonds (Å) | Closest contacts (Å) | Height (Å) | Face's largest move (Å) | Counts |
| --- | --- | --- | --- | --- | --- | --- | --- | --- | --- |
| whole | whole | −634.0847 | −613.1395 | −0.168 | N–H 1.01, N–H 1.01, N–H 1.01 | H–N 3.07, N–N 3.38 | 1.81 | 1.20 | yes |
| whole | whole | −634.0756 | −613.1395 | −0.159 | N–H 1.01, N–H 1.01, N–H 1.01 | H–N 3.21, N–N 3.43 | 1.88 | 1.10 | yes |
| whole | whole | −634.0709 | −613.1395 | −0.155 | N–H 1.01, N–H 1.01, N–H 1.01 | H–N 3.08, N–N 3.38 | 2.02 | 1.14 | yes |
| whole | whole | −634.0706 | −613.1395 | −0.154 | N–H 1.01, N–H 1.01, N–H 1.01 | H–N 3.41, N–N 3.60 | 1.81 | 1.40 | yes |
| whole | whole | −634.0681 | −613.1395 | −0.152 | N–H 1.01, N–H 1.01, N–H 1.01 | H–N 2.93, N–N 3.36 | 1.84 | 0.50 | yes |
| whole | whole | −634.0656 | −613.1395 | −0.149 | N–H 1.01, N–H 1.01, N–H 1.01 | H–N 3.04, N–N 3.50 | 1.56 | 1.60 | yes |
| whole | whole | −634.0623 | −613.1395 | −0.146 | N–H 1.01, N–H 1.01, N–H 1.02 | H–N 3.08, N–N 3.38 | 1.40 | 0.65 | yes |
| whole | whole | −634.0604 | −613.1395 | −0.144 | N–H 1.01, N–H 1.01, N–H 1.01 | H–N 3.06, N–N 3.71 | 2.28 | 1.11 | yes |
| whole | whole | −634.0502 | −613.1395 | −0.134 | N–H 1.01, N–H 1.01, N–H 1.01 | H–N 3.02, N–N 3.36 | 1.38 | 0.46 | yes |
| whole | whole | −634.0361 | −613.1395 | −0.120 | N–H 1.01, N–H 1.01, N–H 1.01 | H–N 3.03, N–N 3.48 | 2.28 | 0.87 | yes |
| whole | whole | −634.0333 | −613.1395 | −0.117 | N–H 1.01, N–H 1.01, N–H 1.01 | H–N 3.04, N–N 3.22 | 1.49 | 0.68 | yes |
| whole | whole | −634.0316 | −613.1395 | −0.115 | N–H 1.01, N–H 1.01, N–H 1.01 | H–N 3.33, N–N 3.68 | 2.22 | 0.73 | yes |
| whole | whole | −634.0270 | −613.1395 | −0.111 | N–H 1.01, N–H 1.01, N–H 1.01 | H–N 3.30, N–N 3.41 | 1.84 | 0.58 | yes |
| whole | whole | −634.0222 | −613.1395 | −0.106 | N–H 1.01, N–H 1.01, N–H 1.01 | N–N 3.39, H–N 3.74 | 2.49 | 0.81 | yes |

For the most strongly bound try, CO₂, E = −638.2445 − (−613.1395) − (−24.7570) = −0.348 eV.

### Result

| Molecule | PET-MAD (eV) | Closest contacts (Å) |
| --- | --- | --- |
| CO₂ | −0.35 | O–N 3.15, C–N 3.36 |
| CO | −0.21 | O–N 3.52, C–N 3.56 |
| H₂O | −0.19 | H–N 2.76, O–N 3.11 |
| NH₃ | −0.17 | H–N 3.07, N–N 3.38 |
| H₂O, split | 2.53 | H–N 1.04, O–N 1.40 |

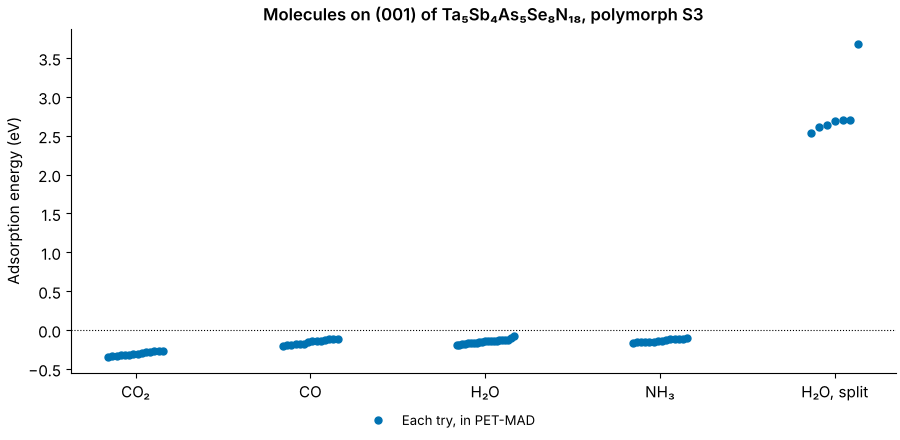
The adsorption energy at the end of each try that counts. Below zero the molecule is bound.

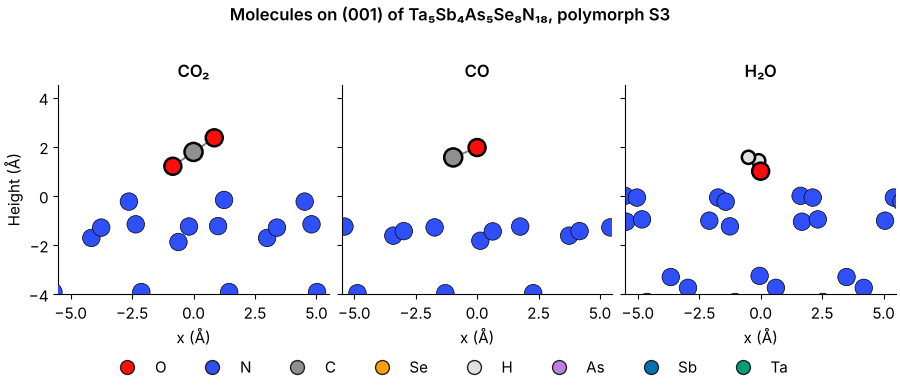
The geometries of the most strongly bound molecules in PET-MAD, seen along y, with a slice of the slab 7.2 Å deep. The molecule's atoms have heavy outlines and are drawn in front, and heights are from the face's outermost atom, which can lie outside the slice.

### Limits

These are static energies at 0 K for one molecule in each cell, with no zero-point energy or entropy. No barrier to splitting was calculated, and a search from random starts can miss the lowest site. Molecules with a spin, such as O₂, were left out, as PET-MAD has none. CO₂ was only started straight, and its lowest try stayed nearly so. Bent and bonded to the face, it might bind far more strongly. Under CO₂ an atom of the face moves 1.2 Å. Under CO an atom of the face moves 1.1 Å. Under NH₃ an atom of the face moves 1.2 Å. Spin–orbit coupling is left out, though it is strong in Ta. No try has a value in DFT, so these have no error bar.
